# Simulated properties of YMnCNO3, polymorph S3

The nominal charges in YMnCNO3 are Y +3, Mn +2, C +4, N -3 and O -2. A structure search gave the polymorphs and their orderings their names. “The learned potential” is the interatomic potential of that search. Our DFT code, like VASP, is a plane-wave DFT code. r²SCAN+EpsX is a hybrid whose share of exact exchange is set by the crystal's calculated ε∞. These logs supplement a report on the compound, whose other calculations supply the inputs that aren't derived here.

S3, an ordered state, as relaxed in r²SCAN+rVV10 with no U, in fractional coordinates:
P2; a 7.549, b 3.617, c 13.104, α 90.0, β 104.6, γ 90.0
Y 2e 0.864 0.730 0.147
Y 2e 0.162 0.258 0.358
Mn 2e 0.197 0.163 0.084
Mn 2e 0.823 0.718 0.412
C 2e 0.477 0.568 0.239
C 1c 0.500 0.221 0.000
C 1d 0.500 0.780 0.500
N 2e 0.664 0.221 0.043
N 2e 0.667 0.780 0.519
O 2e 0.647 0.667 0.255
O 1a 0.000 0.767 0.000
O 2e 0.998 0.755 0.324
O 2e 0.361 0.665 0.153
O 2e 0.035 0.236 0.182
O 2e 0.429 0.368 0.308
O 1b 0.000 0.274 0.500
Y has 7 N/O at 2.17–2.60 Å; Mn has 4 or 5 N/O at 1.97–2.25 Å; C has 2 or 3 N/O at 1.22–1.30 Å.
By those neighbours, the Y polyhedra share corners and edges with one another and form sheets; the Mn polyhedra share corners with one another and form isolated groups and chains; no two C share an anion. All the bonds between cations and anions together form a three-dimensional network.

A calculation below may use another cell or other axes, or relax the structure again.

## Magnetism of YMnCNO3, polymorph S3

These runs look for the magnetic ground state. They fix a Hubbard U, try several fillings of the open shells, and go on to compare spin orders where there are any to compare.

Starting structure, polymorph S3, as r²SCAN+rVV10 relaxed it
atoms  volume (Å³ an atom)
28     12.365

Our DFT code, linear response in r²SCAN+U, polymorph S3, in a first state, with U in = Mn 4.0 eV, cell repeated 2×1×1
Crystal: 56 atoms, lattice volume = 692.440 Å³
Mn (atom 20 and its equivalents): n₀ = 5.1914, χ₀ = -0.0480 eV⁻¹, χ = -0.0409 eV⁻¹, U = 3.617 eV
Mn (atom 21 and its equivalents): n₀ = 5.1919, χ₀ = -0.0536 eV⁻¹, χ = -0.0443 eV⁻¹, U = 3.885 eV
Mn (atom 22 and its equivalents): n₀ = 5.1919, χ₀ = -0.0536 eV⁻¹, χ = -0.0444 eV⁻¹, U = 3.886 eV
Mn (atom 23 and its equivalents): n₀ = 5.1913, χ₀ = -0.0480 eV⁻¹, χ = -0.0409 eV⁻¹, U = 3.617 eV

Our DFT code, linear response in r²SCAN+U, polymorph S3, in the lowest state of the search below, with U in = Mn 3.75 eV, cell repeated 2×1×1
Crystal: 56 atoms, lattice volume = 692.440 Å³
Mn (atom 20 and its equivalents): n₀ = 5.1949, χ₀ = -0.0495 eV⁻¹, χ = -0.0419 eV⁻¹, U = 3.656 eV
Mn (atom 21 and its equivalents): n₀ = 5.1954, χ₀ = -0.0553 eV⁻¹, χ = -0.0454 eV⁻¹, U = 3.919 eV
Mn (atom 22 and its equivalents): n₀ = 5.1954, χ₀ = -0.0553 eV⁻¹, χ = -0.0455 eV⁻¹, U = 3.920 eV
Mn (atom 23 and its equivalents): n₀ = 5.1948, χ₀ = -0.0495 eV⁻¹, χ = -0.0419 eV⁻¹, U = 3.656 eV

U by element, polymorph S3. The U used comes from the state before the last search, as the mean over that element's sites, and the last column is how far it moves when recalculated in that search's lowest state
element  U used (eV)  from             change (eV)
Mn       3.75         linear response  0.04

Occupation-matrix control in r²SCAN+U, polymorph S3, Mn with 5 electrons: 5 of 5 starts converged (the shell has 1 high-spin filling), and the lowest 5 are listed
start                        above lowest (eV an ion)  gap (eV)  moments (μB)
↑ z2 xz yz x2-y2 xy, ↓ none  0.0000                    2.92      O |m| 0.01 to 0.14 Mn |m| 4.01 to 4.09
↑ xz yz x2-y2 xy, ↓ xz       1.8395                    1.54      Mn |m| 2.49 to 2.52
↑ xz yz x2-y2 xy, ↓ yz       1.8412                    1.94      Mn |m| 2.46 to 2.51
↑ xz yz xy, ↓ yz xy          2.3373                    3.04      Mn |m| 0.83 to 0.83
↑ xz yz xy, ↓ xz yz          2.3417                    2.96      Mn |m| 0.83 to 0.83

Our DFT code, U-ramping in r²SCAN+U, polymorph S3 (some columns)
ramp step   1: up U = 0.0000 eV  F+E_penalty+E_count = -40449.40693364 eV  (n_scf = 24, accepted)
ramp step   2: up U = 0.2500 eV  F+E_penalty+E_count = -40449.22838355 eV  (n_scf = 11, accepted)
ramp step   3: up U = 0.5000 eV  F+E_penalty+E_count = -40449.05367700 eV  (n_scf = 11, accepted)
ramp step   4: up U = 1.0000 eV  F+E_penalty+E_count = -40448.71533616 eV  (n_scf = 12, accepted)
ramp step   5: up U = 1.5000 eV  F+E_penalty+E_count = -40448.39104252 eV  (n_scf = 12, accepted)
ramp step   6: up U = 2.2500 eV  F+E_penalty+E_count = -40447.92921294 eV  (n_scf = 12, accepted)
ramp step   7: up U = 3.0000 eV  F+E_penalty+E_count = -40447.49477457 eV  (n_scf = 12, accepted)
ramp step   8: up U = 3.7500 eV  F+E_penalty+E_count = -40447.08555951 eV  (n_scf = 12, accepted)

The routes to the ground state at that U, polymorph S3. Each is named for its start, which the run is free to leave. The fillings tried have the nominal charge's count of electrons, or one within an electron of it. Where none of them beat the state that the search began with, an element's lowest filling is that state's
route                          E (eV)        gap (eV)  moments (μB)
lowest of all                  -40447.17866  3.455     Mn -4.08,+4.00,-4.00,+4.08
each element's lowest filling  -40447.08556  2.917     O |m| 0.01 to 0.14 Mn +4.09,+4.01,+4.01,+4.09
Our code's search              -40447.17866  3.455     Mn -4.08,+4.00,-4.00,+4.08
U-ramping                      -40447.08556  2.914     O |m| 0.01 to 0.14 Mn +4.09,+4.01,+4.01,+4.09

The state that goes on, after relaxation of the cell and atoms in r²SCAN+U+D4, polymorph S3
state      atoms  volume (Å³ an atom)  space group  E (eV)        gap (eV)  moments (μB)
filling 1  28     12.494               P2           -40449.49843  3.046     O |m| 0.01 to 0.14 Mn +4.15,+4.08,+4.08,+4.15

The primitive cell to which the supercells and wavevectors below refer, and its spins, polymorph S3
a =   3.5944  -0.0008   0.0003  (Å; length 3.594)
b =  -0.0008   7.5883  -0.0022  (Å; length 7.588)
c =   0.0004   3.4537  12.8250  (Å; length 13.282)
element  fractional position   moment (μB)
Mn       0.1840 0.8786 0.6202  +4.14
Mn       0.7240 0.2472 0.9527  +4.08
Mn       0.7242 0.8961 0.1253  +4.08
Mn       0.1843 0.2648 0.4578  +4.15

Collinear spin orders in r²SCAN+U, polymorph S3: the lowest 14 of 32, each against parallel spins in its own supercell (rows of the matrix on the primitive cell)
supercell    spins     above parallel (meV a primitive cell)  gap (eV)
100/010/001  udud      -81.798                                3.56
100/010/001  uudd      -80.270                                3.55
100/020/001  udduduud  -75.333                                3.47
100/011/002  uududdud  -74.612                                3.46
100/020/001  uuuudddd  -73.892                                3.48
200/010/001  uudddduu  -64.263                                3.43
200/010/001  ududdudu  -64.093                                3.42
101/011/002  uudddduu  -60.771                                3.53
101/011/002  ududdudu  -60.578                                3.51
101/010/002  uuuudddd  -59.627                                3.40
200/010/001  uududdud  -59.533                                3.40
101/010/002  udduduud  -59.440                                3.41
110/020/001  uuuudddd  -57.652                                3.33
110/020/001  udduduud  -57.444                                3.33

The order that is called the lowest from here on, polymorph S3
udud in 100/010/001

Heisenberg fit, E = −Σ J s·s′ over pairs of unit spins within 7.0 Å, polymorph S3: 32 orders, rms energy 53.695 meV, rms miss of an order that is left out 1.705 meV
pair   distance (Å)  pairs a cell  J (meV)  error (meV)
Mn–Mn  3.03–3.03     1             -16.211  0.234
Mn–Mn  3.16–3.16     1             -6.200   0.236
Mn–Mn  3.59–3.59     4             -1.448   0.058
Mn–Mn  4.70–4.70     2             -4.156   0.117
Mn–Mn  4.78–4.78     2             -2.946   0.118
Mn–Mn  5.62–5.62     1             -1.993   0.232
Mn–Mn  5.85–5.85     2             -0.265   0.126
Mn–Mn  5.93–5.95     3             -0.419   0.110
Mn–Mn  6.04–6.04     2             -0.098   0.120
Mn–Mn  6.12–6.13     2             -0.090   0.120
Mn–Mn  6.67–6.67     2             -0.080   0.113
Mn–Mn  6.75–6.75     2             -0.031   0.119
Mn–Mn  6.82–6.82     2             -0.029   0.117
Mn–Mn  6.94–6.95     4             -0.008   0.081

Our DFT code, HSE06, polymorph S3, the lowest order, run in supercell 100/010/001
Crystal: 28 atoms, lattice volume = 349.837 Å³
Magnetization: 0.0000 μB (106.0000 up, 106.0000 down)
Absolute magnetization: 19.5911 μB (∫|ρ↑−ρ↓|, with the PAW one-centre terms)
E sigma→0 (E₀):  -40367.144843 eV

Our DFT code, HSE06, polymorph S3, a rival (uudd in 100/010/001), run in supercell 100/010/001
Crystal: 28 atoms, lattice volume = 349.837 Å³
Magnetization: 0.0000 μB (106.0000 up, 106.0000 down)
Absolute magnetization: 19.6549 μB (∫|ρ↑−ρ↓|, with the PAW one-centre terms)
E sigma→0 (E₀):  -40367.141671 eV

That rival above the lowest order, polymorph S3. It is the closest among the orders that fit one supercell with the lowest, kept their moments before the hybrid and differ from it in the fitted pairs' alignments. The hybrid's difference is rounded to a hundredth of a meV
functional  meV a primitive cell
r²SCAN+U    1.528
HSE06       3.170

Classical Monte Carlo on the fitted couplings, without anisotropy, polymorph S3. The order parameter m is the root of the spins' share in their strongest wavevector, and the other columns are the largest cell's. χ is from the net moment's mean square with nothing subtracted, so in a cell with a net moment it grows with the cell
T (K)  m, 320 spins  m, 1344 spins  m, 4320 spins  C (k_B a spin)  χ (μB/T a spin)  net moment / saturation  wavevector
7.96   0.892         0.883          0.878          1.21            0.0187           0.003                    0 0 0
10     0.859         0.849          0.846          1.10            0.0185           0.003                    0 0 0
13.1   0.812         0.792          0.787          1.21            0.0187           0.004                    0 0 0
17.3   0.725         0.700          0.691          1.12            0.0188           0.004                    0 0 0
21.4   0.614         0.584          0.555          1.46            0.0207           0.005                    0 0 0
28.4   0.351         0.201          0.133          1.09            0.0228           0.006                    0 0 0.167
37.8   0.260         0.152          0.094          0.66            0.022            0.007                    0 0 0.167
50     0.240         0.134          0.080          0.54            0.0208           0.007                    0 0.1 0
62     0.230         0.123          0.073          0.42            0.0219           0.008                    0 0.1 0.5

Peaks in that Monte Carlo, polymorph S3
spins  peak of m's variance (K)  maximum of smoothed C (K)  its height (k_B a spin)
320    25.47                     24.7                       1.77
1344   25.75                     24.7                       1.83
4320   25.82                     24.7                       1.65
peak of m's variance for 8 sets of couplings drawn from the fit's errors, each cooled through half as many temperatures, 320 spins (K): 23.5, 26.81, 28.69, 25.9, 30.35, 29.37, 25.92, 24.23
their standard deviation (K): 2.44
m at the lowest temperature (2 K), from the smallest cell to the largest: 0.974, 0.972, 0.971
the largest cell's strongest wavevector at the 39 temperatures below the peak: 0 0 0 at 39
its highest m there: 0.971

The lowest order after its own relaxation in r²SCAN+U+D4, polymorph S3
state         atoms  volume (Å³ an atom)  space group  E (eV)       gap (eV)  moments (μB)
lowest order  28     12.479               P2           -40449.5849  3.584     Mn +4.14,-4.07,+4.07,-4.14



Our DFT code, the lowest of the runs with spin–orbit coupling, polymorph S3. Fully relativistic potentials give this energy a zero of its own
Magnetization: |M| = 0.0000 μB,  M = (+0.0000, -0.0000, -0.0000) μB
E sigma→0 (E₀):  -40423.585903 eV
--- Hubbard shell moments (per corrected site; Tr N in electrons; μ in μ_B) ---
  shell 0 (Mn): Tr N=5.1899  μ_S=(-0.0005, +4.0029, +2.5436)  μ_L=(+0.0000, +0.0004, +0.0003)  μ=(-0.0005, +4.0033, +2.5438)
  shell 1 (Mn): Tr N=5.1945  μ_S=(+0.0005, -3.9785, -2.5280)  μ_L=(-0.0000, -0.0005, -0.0004)  μ=(+0.0005, -3.9789, -2.5284)
  shell 2 (Mn): Tr N=5.1945  μ_S=(-0.0005, +3.9785, +2.5281)  μ_L=(-0.0000, +0.0005, +0.0004)  μ=(-0.0005, +3.9790, +2.5285)
  shell 3 (Mn): Tr N=5.1899  μ_S=(+0.0005, -4.0029, -2.5436)  μ_L=(+0.0000, -0.0004, -0.0003)  μ=(+0.0005, -4.0033, -2.5438)

Our DFT code, high-frequency dielectric tensor by linear response in HSE06, polymorph S3, and the hybrid's share of exact exchange
  3.335   -0.000   -0.000
 -0.000    4.042   -0.239
 -0.000   -0.239    3.445
3 / trace = 3 / 10.821 = 0.277
Our DFT code warned that the k-mesh looks too coarse for this response.

On the structure relaxed in r2SCAN+EpsX+D4, polymorph S3 (28 atoms, P2, 12.224 Å³ an atom). The gaps are between the points of a coarse k-mesh, and so are upper limits
method and order                E (eV)        gap (eV)  net moment (μB)  moments (μB)
r2SCAN+EpsX+D4, lowest order    -40440.47017  5.474     0.0              Mn +4.12,-4.04,+4.04,-4.12
r2SCAN+EpsX+D4, parallel spins  -40440.34837  4.675     20.0             O |m| 0.01 to 0.18 Mn +4.13,+4.05,+4.05,+4.13
HSE06+D4, lowest order          -40372.38157  4.001     0.0              Mn +4.07,-3.98,+3.98,-4.07

The lowest order's own cell after that relaxation, and its moments over 0.3 μB, polymorph S3
a =   3.5852  -0.0001   0.0001  (Å; length 3.585)
b =   0.0007   7.5259  -0.0029  (Å; length 7.526)
c =   0.0003   3.4241  12.6842  (Å; length 13.138)
element  fractional position   moment (μB)
Mn       0.1783 0.8791 0.6206  +4.12
Mn       0.7233 0.2444 0.9534  -4.04
Mn       0.7232 0.8989 0.1247  +4.04
Mn       0.1784 0.2642 0.4575  -4.12

### Limits

An order is the lowest only among the collinear ones that were tried, and on the one state of the open shells that they started from. Any temperature is for classical spins with fitted couplings. For an open f shell that isn't half filled, those leave out the shell's large anisotropy, and the temperature is no prediction.

## Charges and bonding of YMnCNO3 in polymorph S3

It is one ordered structure, in space group P2.

Bader's analysis divides space at the surfaces across which the electron density has no gradient, so that each nucleus has a basin. The basins were found in the density of all electrons, rebuilt from the projector-augmented waves, with the weights of Yu and Trinkle in critic2. The smooth valence density was then added up in them, since a grid can't resolve the cusps at the nuclei.

The cell has 28 atoms, and these vectors in Å, which fix the axes x, y and z and all fractional coordinates: a₁ = (3.6167, -0.0003, 0.0000); a₂ = (0.0004, 7.5489, -0.0404); a₃ = (-0.0002, 3.3712, 12.6631). The density is that of r²SCAN+rVV10 in VASP at 600 eV, on a 5×3×2 mesh of k-points, and is tabulated on a grid of 64×128×240 points. A Hubbard U − J of 1.8 eV on the d shell of Mn is added, as calculated in VASP for this composition, chosen within the range tried to match HSE06's moment, and the structure is kept as it was relaxed, without a U and with the relaxation's own spins. The spins are in the lowest collinear order that was found for a cell of 28 atoms, with opposed sublattices.

```
       N       E                     dE             d eps       ncg     rms          rms(c)
DAV:   1     0.506590987852E+04    0.50659E+04   -0.10164E+05  9728   0.230E+03
DAV:   2     0.734668394495E+03   -0.43312E+04   -0.41815E+04 11596   0.113E+03
DAV:   3    -0.210449672486E+03   -0.94512E+03   -0.87436E+03 15304   0.591E+02
DAV:   4    -0.405409098291E+03   -0.19496E+03   -0.18341E+03 16808   0.321E+02
DAV:   5    -0.442004396506E+03   -0.36595E+02   -0.35594E+02 16840   0.159E+02
DAV:   6    -0.449771891653E+03   -0.77675E+01   -0.75424E+01 16888   0.560E+01    0.841E+01
DAV:   7    -0.350887023847E+03    0.98885E+02   -0.10166E+02 14880   0.105E+02    0.612E+01
DAV:   8    -0.344531883960E+03    0.63551E+01   -0.55651E+01 16368   0.563E+01    0.538E+01
DAV:   9    -0.344985154205E+03   -0.45327E+00   -0.18635E+01 16312   0.322E+01    0.397E+01
DAV:  10    -0.344926050515E+03    0.59104E-01   -0.45126E+00 15216   0.430E+01    0.120E+01
DAV:  11    -0.345124597202E+03   -0.19855E+00   -0.18245E+00 16216   0.962E+00    0.281E+00
DAV:  12    -0.345052954770E+03    0.71642E-01   -0.74314E-01 15800   0.144E+01    0.169E+00
DAV:  13    -0.345052788148E+03    0.16662E-03   -0.16779E-01 15696   0.342E+00    0.972E-01
DAV:  14    -0.345055571378E+03   -0.27832E-02   -0.56151E-02 15792   0.304E+00    0.849E-01
DAV:  15    -0.345054850924E+03    0.72045E-03   -0.15065E-02 16264   0.108E+00    0.464E-01
DAV:  16    -0.345054938539E+03   -0.87615E-04   -0.10515E-02 16192   0.135E+00    0.201E-01
DAV:  17    -0.345055071753E+03   -0.13321E-03   -0.24641E-03 15136   0.330E-01    0.146E-01
DAV:  18    -0.345055011726E+03    0.60027E-04   -0.68403E-04 15088   0.217E-01    0.118E-01
DAV:  19    -0.345054996296E+03    0.15430E-04   -0.69025E-04 14648   0.181E-01    0.658E-02
DAV:  20    -0.345054998475E+03   -0.21790E-05   -0.42857E-05  8216   0.934E-02
   1 F= -.34505500E+03 E0= -.34505500E+03  d E =-.412785E-20  mag=    -0.0000
```

This is critic2's table, with the atoms in order of atomic number. Volumes are in bohr³, each of 0.14818 Å³. The last column has the valence electrons in each basin, and the columns cp, ncp and mult, which label the sites, aren't used. Nor are Pop and Lap, the sums of the whole density and its Laplacian, which the cusps spoil.

```
* Integrated atomic properties
# Integrable properties 1 to 4
# Id   cp   ncp   Name  Z   mult     Volume            Pop             Lap          electrons
  1    1    1      C    6   --   2.12620518E+01  3.65367946E+00  6.16801861E-02  1.64919860E+00
  2    2    2      C    6   --   3.99320390E+01  4.19784982E+00  7.71444898E-03  2.19674872E+00
  3    3    3      C    6   --   2.12599996E+01  3.65173452E+00 -6.09729426E-03  1.64921646E+00
  4    4    4      C    6   --   3.85088298E+01  4.15013835E+00  9.60819037E-02  2.14736780E+00
  5    5    5      N    7   --   1.08427123E+02  8.69978591E+00 -1.77840052E-02  6.66642147E+00
  6    6    6      N    7   --   1.08481505E+02  8.70312170E+00  4.99109150E-02  6.67023859E+00
  7    7    7      N    7   --   1.05238974E+02  8.70212591E+00  2.38975378E-01  6.67654922E+00
  8    8    8      N    7   --   1.05309236E+02  8.67620486E+00  2.25536418E-01  6.68119710E+00
  9    9    9      O    8   --   1.01648041E+02  9.30913714E+00 -3.09045277E-02  7.33095231E+00
  10   10   10     O    8   --   9.43393776E+01  9.45544985E+00 -2.56376159E-01  7.45283820E+00
  11   11   11     O    8   --   8.70187751E+01  9.38097724E+00 -6.17336082E-01  7.39992119E+00
  12   12   12     O    8   --   9.38599741E+01  9.33347998E+00  7.62832336E-03  7.33529749E+00
  13   13   13     O    8   --   8.95546831E+01  9.42529381E+00 -1.09743577E-01  7.41127309E+00
  14   14   14     O    8   --   1.03341217E+02  9.30862970E+00  2.89525027E-02  7.32928876E+00
  15   15   15     O    8   --   1.03340794E+02  9.31434962E+00  2.66102252E-02  7.32926871E+00
  16   16   16     O    8   --   9.85015542E+01  9.44883712E+00 -7.67462070E-02  7.46768209E+00
  17   17   17     O    8   --   8.95334896E+01  9.40026304E+00 -6.18324752E-02  7.41121008E+00
  18   18   18     O    8   --   1.01609123E+02  9.32678486E+00 -3.65808479E-02  7.33094791E+00
  19   19   19     O    8   --   8.70206013E+01  9.39347921E+00 -6.41541061E-01  7.39991542E+00
  20   20   20     O    8   --   9.39294616E+01  9.31457393E+00 -2.43661358E-02  7.33523119E+00
  21   21   21     Mn   25  --   6.98085646E+01  2.27668614E+01  6.85548792E-02  1.34868859E+01
  22   22   22     Mn   25  --   8.11205519E+01  2.33376622E+01  3.39240646E-01  1.35323988E+01
  23   23   23     Mn   25  --   8.11673166E+01  2.28464088E+01  3.20390923E-01  1.35327389E+01
  24   24   24     Mn   25  --   6.97801609E+01  2.25600411E+01  9.19690303E-02  1.34867762E+01
  25   25   25     Y    39  --   8.61376468E+01  3.53039653E+01  1.36111731E-02  8.76782841E+00
  26   26   26     Y    39  --   8.50748678E+01  3.52005046E+01  3.56722133E-02  8.77746640E+00
  27   27   27     Y    39  --   8.50692361E+01  3.53077323E+01  3.63315553E-02  8.77737451E+00
  28   28   28     Y    39  --   8.61294346E+01  3.62255074E+01  2.30447650E-01  8.76776674E+00
------------------------------------------------------------------------------------------------
  Sum                            2.33640463E+03  3.96394579E+02 -1.24758814E-11  2.12000000E+02
```

critic2 took 6.6 s, reading the grids included, with 16 threads (Intel(R) Xeon(R) Processor @ 2.80GHz).

The basins hold 212.000 of the cell's 212 valence electrons, and fill 346.22 of its 346.22 Å³. An atom's charge is the valence count that the calculation gives it, less the electrons N in its basin. Its radius is that of a sphere of the basin's volume.

The moments are sums of VASP's spin density in soft-edged spheres round the atoms, as large as can be without overlapping (radii Mn 0.89 Å). They miss the spin between the spheres, so they can lie below VASP's projected moments.

| Site | Atoms | Fractional position | Valence | N | Charge (e) | Volume (Å³) | Radius (Å) | Moment in a sphere (μB) |
| --- | --- | --- | --- | --- | --- | --- | --- | --- |
| Y1 | 2 | 0.730 0.208 0.686 | 11 | 8.768 | +2.232 | 12.76 | 1.45 | 0.00, 0.00 |
| Y2 | 2 | 0.258 0.909 0.897 | 11 | 8.777 | +2.223 | 12.61 | 1.44 | 0.00, 0.00 |
| Mn1 | 2 | 0.163 0.874 0.623 | 15 | 13.487 | +1.513 | 10.34 | 1.35 | +4.02, -4.02 |
| Mn2 | 2 | 0.718 0.248 0.952 | 15 | 13.533 | +1.467 | 12.02 | 1.42 | -3.97, +3.97 |
| C1 | 2 | 0.568 0.594 0.778 | 4 | 1.649 | +2.351 | 3.15 | 0.91 | 0.00, 0.00 |
| C2 | 1 | 0.221 0.571 0.539 | 4 | 2.197 | +1.803 | 5.92 | 1.12 | 0.00 |
| C3 | 1 | 0.780 0.571 0.039 | 4 | 2.147 | +1.853 | 5.71 | 1.11 | 0.00 |
| N1 | 2 | 0.221 0.407 0.583 | 5 | 6.668 | -1.668 | 16.07 | 1.57 | +0.01, -0.01 |
| N2 | 2 | 0.780 0.405 0.059 | 5 | 6.679 | -1.679 | 15.60 | 1.55 | +0.01, -0.01 |
| O1 | 2 | 0.667 0.425 0.794 | 6 | 7.331 | -1.331 | 15.06 | 1.53 | -0.02, +0.02 |
| O2 | 1 | 0.767 0.072 0.539 | 6 | 7.453 | -1.453 | 13.98 | 1.49 | 0.00 |
| O3 | 2 | 0.755 0.074 0.863 | 6 | 7.400 | -1.400 | 12.90 | 1.45 | -0.02, +0.02 |
| O4 | 2 | 0.665 0.711 0.692 | 6 | 7.335 | -1.335 | 13.91 | 1.49 | +0.03, -0.03 |
| O5 | 2 | 0.236 0.037 0.721 | 6 | 7.411 | -1.411 | 13.27 | 1.47 | +0.02, -0.02 |
| O6 | 2 | 0.368 0.642 0.847 | 6 | 7.329 | -1.329 | 15.31 | 1.54 | 0.00, 0.00 |
| O7 | 1 | 0.274 0.071 0.039 | 6 | 7.468 | -1.468 | 14.60 | 1.52 | 0.00 |

For an error bar the charges were found again in r²SCAN+U with lighter settings: 500 eV, a 3×2×1 mesh, a grid of 50×108×180 points and no rVV10.

```
* Integrated atomic properties
# Integrable properties 1 to 4
# Id   cp   ncp   Name  Z   mult     Volume            Pop             Lap          electrons
  1    1    1      C    6   --   2.13944522E+01  3.66049926E+00 -1.13262890E-01  1.66052005E+00
  2    2    2      C    6   --   4.09359747E+01  4.24620991E+00 -1.34800855E-01  2.21955138E+00
  3    3    3      C    6   --   2.13873752E+01  3.65741729E+00 -4.98611087E-02  1.65899034E+00
  4    4    4      C    6   --   3.94000835E+01  4.20438522E+00 -1.81871623E-01  2.17502043E+00
  5    5    5      N    7   --   1.08111093E+02  8.78681061E+00  3.53520489E-01  6.65938111E+00
  6    6    6      N    7   --   1.08044039E+02  8.64971740E+00  3.14903904E-01  6.65561796E+00
  7    7    7      N    7   --   1.05172929E+02  8.65917427E+00  4.33235234E-01  6.67171807E+00
  8    8    8      N    7   --   1.05015059E+02  8.65117233E+00 -1.34310271E-01  6.66068085E+00
  9    9    9      O    8   --   1.02009794E+02  9.35328408E+00  7.79828072E-02  7.33221622E+00
  10   10   10     O    8   --   9.41432554E+01  9.44466182E+00 -2.33394880E-01  7.45215738E+00
  11   11   11     O    8   --   8.68564424E+01  9.40235225E+00 -2.18410710E-01  7.39898250E+00
  12   12   12     O    8   --   9.37566300E+01  9.29719597E+00  3.88629224E-03  7.33156524E+00
  13   13   13     O    8   --   8.93318481E+01  9.48775554E+00  6.11507397E-01  7.40989209E+00
  14   14   14     O    8   --   1.03194210E+02  9.25673398E+00  5.51579711E-01  7.32371198E+00
  15   15   15     O    8   --   1.03197707E+02  9.29126809E+00  6.64794230E-01  7.32492295E+00
  16   16   16     O    8   --   9.83571159E+01  9.47842401E+00  1.30018227E-01  7.46754190E+00
  17   17   17     O    8   --   8.93011772E+01  9.37718155E+00 -1.90351121E+00  7.40975267E+00
  18   18   18     O    8   --   1.01955932E+02  9.29813462E+00 -1.20180869E-01  7.33261509E+00
  19   19   19     O    8   --   8.68745429E+01  9.37727162E+00  2.64211157E-01  7.39945424E+00
  20   20   20     O    8   --   9.38104623E+01  9.28235375E+00  1.34314250E-02  7.33126097E+00
  21   21   21     Mn   25  --   6.98480232E+01  2.29171626E+01 -7.79481064E-01  1.34861501E+01
  22   22   22     Mn   25  --   8.08874768E+01  2.38510188E+01  2.66312614E-01  1.35303045E+01
  23   23   23     Mn   25  --   8.09717476E+01  2.30467609E+01 -3.68648155E-01  1.35310603E+01
  24   24   24     Mn   25  --   6.98037900E+01  2.70481357E+01  1.51198525E+00  1.34859612E+01
  25   25   25     Y    39  --   8.61672748E+01  3.51042704E+01  2.89076335E-01  8.76787100E+00
  26   26   26     Y    39  --   8.51673803E+01  3.54397385E+01 -4.55602452E-01  8.77791144E+00
  27   27   27     Y    39  --   8.51702625E+01  3.59719140E+01 -8.56863986E-01  8.77789130E+00
  28   28   28     Y    39  --   8.61385525E+01  3.51389785E+01  6.37550017E-02  8.76729598E+00
------------------------------------------------------------------------------------------------
  Sum                            2.33640463E+03  4.01379983E+02 -6.94608260E-12  2.11999999E+02
```

critic2 took 4.4 s, reading the grids included, with 16 threads (Intel(R) Xeon(R) Processor @ 2.80GHz).

Then they were found with those settings in the hybrid HSE06, with no U.

```
       N       E                     dE             d eps       ncg     rms          rms(c)
DAV:   1    -0.308577569148E+03   -0.30858E+03   -0.29389E+00  3284   0.131E+01    0.369E+00
DAV:   2    -0.308616201189E+03   -0.38632E-01   -0.25452E-01  4056   0.489E+00    0.271E+00
DAV:   3    -0.308615322391E+03    0.87880E-03   -0.35329E-02  4036   0.184E+00    0.208E+00
DAV:   4    -0.308613026187E+03    0.22962E-02   -0.32511E-03  2224   0.884E-01    0.155E+00
DAV:   5    -0.308611906253E+03    0.11199E-02   -0.40036E-03  2428   0.556E-01    0.113E+00
DAV:   6    -0.308611419336E+03    0.48692E-03   -0.13401E-03  1844   0.533E-01    0.842E-01
DAV:   7    -0.308611246073E+03    0.17326E-03   -0.16665E-03  1904   0.411E-01    0.643E-01
DAV:   8    -0.308611190813E+03    0.55260E-04   -0.82986E-04  1744   0.481E-01    0.491E-01
DAV:   9    -0.308611235549E+03   -0.44736E-04   -0.11829E-03  1704   0.384E-01    0.374E-01
DAV:  10    -0.308611297891E+03   -0.62342E-04   -0.77514E-04  1620   0.436E-01    0.287E-01
DAV:  11    -0.308611347553E+03   -0.49662E-04   -0.55446E-04  1568   0.355E-01    0.225E-01
DAV:  12    -0.308611398500E+03   -0.50947E-04   -0.49259E-04  1528   0.387E-01    0.177E-01
DAV:  13    -0.308611443640E+03   -0.45140E-04   -0.43169E-04  1516   0.320E-01    0.144E-01
DAV:  14    -0.308611484927E+03   -0.41288E-04   -0.37153E-04  1500   0.338E-01
   1 F= -.30861148E+03 E0= -.30861148E+03  d E =-.143289E-15  mag=    -0.0000
```

```
* Integrated atomic properties
# Integrable properties 1 to 4
# Id   cp   ncp   Name  Z   mult     Volume            Pop             Lap          electrons
  1    1    1      C    6   --   2.08086118E+01  3.64503120E+00 -1.17752680E-01  1.64500323E+00
  2    2    2      C    6   --   4.02189620E+01  4.23238230E+00 -9.98924490E-02  2.20571031E+00
  3    3    3      C    6   --   2.07995157E+01  3.64176903E+00 -3.18964847E-02  1.64329916E+00
  4    4    4      C    6   --   3.87580180E+01  4.19270980E+00 -1.88952011E-01  2.16317938E+00
  5    5    5      N    7   --   1.08538490E+02  8.79261834E+00  2.95733049E-01  6.66550553E+00
  6    6    6      N    7   --   1.08454382E+02  8.65449686E+00  3.03223170E-01  6.66064112E+00
  7    7    7      N    7   --   1.05525210E+02  8.66306065E+00  4.30482907E-01  6.67540513E+00
  8    8    8      N    7   --   1.05375427E+02  8.65565364E+00 -8.70760520E-02  6.66495871E+00
  9    9    9      O    8   --   1.02349263E+02  9.36304780E+00  9.51086194E-02  7.34189169E+00
  10   10   10     O    8   --   9.42947946E+01  9.45651989E+00 -2.09750050E-01  7.46439205E+00
  11   11   11     O    8   --   8.70324897E+01  9.41921496E+00 -2.53730613E-01  7.41590257E+00
  12   12   12     O    8   --   9.39409179E+01  9.30506740E+00 -2.13533769E-03  7.33921678E+00
  13   13   13     O    8   --   8.95187107E+01  9.50440188E+00  5.82638594E-01  7.42676680E+00
  14   14   14     O    8   --   1.03579771E+02  9.26739689E+00  5.36370830E-01  7.33424535E+00
  15   15   15     O    8   --   1.03583295E+02  9.30208811E+00  6.66976464E-01  7.33562025E+00
  16   16   16     O    8   --   9.85634069E+01  9.48982055E+00  8.74218243E-02  7.47943132E+00
  17   17   17     O    8   --   8.94896058E+01  9.39391055E+00 -1.80618899E+00  7.42665395E+00
  18   18   18     O    8   --   1.02299069E+02  9.30796765E+00 -1.22437343E-01  7.34233865E+00
  19   19   19     O    8   --   8.70523990E+01  9.39416164E+00  2.72178738E-01  7.41639148E+00
  20   20   20     O    8   --   9.39954969E+01  9.29018326E+00  5.16054177E-03  7.33886166E+00
  21   21   21     Mn   25  --   6.99446415E+01  2.29177516E+01 -7.71128236E-01  1.34866760E+01
  22   22   22     Mn   25  --   8.07670799E+01  2.38480407E+01  2.19435869E-01  1.35271133E+01
  23   23   23     Mn   25  --   8.08443684E+01  2.30437014E+01 -3.53459504E-01  1.35278032E+01
  24   24   24     Mn   25  --   6.99022810E+01  2.70487445E+01  1.49644325E+00  1.34864726E+01
  25   25   25     Y    39  --   8.57000198E+01  3.50780661E+01  2.43837422E-01  8.74174197E+00
  26   26   26     Y    39  --   8.46982818E+01  3.54136901E+01 -4.05353853E-01  8.75183005E+00
  27   27   27     Y    39  --   8.46999199E+01  3.59458725E+01 -8.47030844E-01  8.75179848E+00
  28   28   28     Y    39  --   8.56702031E+01  3.51127489E+01  6.17731714E-02  8.74114851E+00
------------------------------------------------------------------------------------------------
  Sum                            2.33640463E+03  4.01380118E+02 -2.37062453E-12  2.11999999E+02
```

The error bar is the root of the sum of the squares of the two changes in each element's mean. It covers the settings and the choice between these two functionals, and not the choice of how to divide space.

| Element | First run (e) | Lighter settings (e) | HSE06 (e) | ± |
| --- | --- | --- | --- | --- |
| Y | +2.227 | +2.227 | +2.253 | 0.026 |
| Mn | +1.490 | +1.492 | +1.493 | 0.002 |
| C | +2.089 | +2.071 | +2.086 | 0.023 |
| N | -1.674 | -1.662 | -1.667 | 0.013 |
| O | -1.378 | -1.376 | -1.388 | 0.012 |

Hirshfeld's rule divides space otherwise. It shares the density at each point among the atoms in proportion to their free, neutral densities, and usually gives smaller charges. Here it was applied to the smooth valence density of the first run.

```
* Integrated atomic properties
# Integrable properties 1 to 4
# Id   cp   ncp   Name  Z   mult     Volume            Pop             Lap          electrons
  1    1    1      C    6   --   6.30357502E+01  5.73936908E+00  3.41900640E+00  3.74957805E+00
  2    2    2      C    6   --   7.17450344E+01  5.82974333E+00  1.07517083E+00  3.83899246E+00
  3    3    3      C    6   --   6.30411535E+01  5.73745822E+00  3.41965900E+00  3.74961178E+00
  4    4    4      C    6   --   7.14162737E+01  5.82026094E+00  1.08044997E+00  3.82802364E+00
  5    5    5      N    7   --   6.17990196E+01  7.28301936E+00 -1.81860170E+00  5.24763348E+00
  6    6    6      N    7   --   6.17993484E+01  7.28251734E+00 -1.81844772E+00  5.24762827E+00
  7    7    7      N    7   --   5.97868785E+01  7.26583931E+00 -1.78219179E+00  5.23871470E+00
  8    8    8      N    7   --   5.97829109E+01  7.23530382E+00 -1.77833951E+00  5.23876929E+00
  9    9    9      O    8   --   5.89107371E+01  8.19727777E+00 -2.52521567E+00  6.21588090E+00
  10   10   10     O    8   --   5.31881854E+01  8.35952741E+00 -2.80541045E+00  6.35962115E+00
  11   11   11     O    8   --   4.98672019E+01  8.37192574E+00 -2.75209848E+00  6.39180756E+00
  12   12   12     O    8   --   5.62285241E+01  8.20071268E+00 -2.54351582E+00  6.19969888E+00
  13   13   13     O    8   --   5.10151637E+01  8.40648225E+00 -2.77279979E+00  6.39341045E+00
  14   14   14     O    8   --   6.21886357E+01  8.22851898E+00 -2.40010548E+00  6.24465631E+00
  15   15   15     O    8   --   6.21873121E+01  8.23431518E+00 -2.40074234E+00  6.24471911E+00
  16   16   16     O    8   --   5.36448269E+01  8.32565884E+00 -2.82812132E+00  6.34713439E+00
  17   17   17     O    8   --   5.10052703E+01  8.38148557E+00 -2.77137978E+00  6.39338529E+00
  18   18   18     O    8   --   5.88877515E+01  8.21493033E+00 -2.52742287E+00  6.21590534E+00
  19   19   19     O    8   --   4.98689703E+01  8.38438156E+00 -2.75348844E+00  6.39176176E+00
  20   20   20     O    8   --   5.62776134E+01  8.18200052E+00 -2.54149217E+00  6.19981639E+00
  21   21   21     Mn   25  --   1.18610178E+02  2.39119036E+01  2.71033842E+00  1.46220005E+01
  22   22   22     Mn   25  --   1.29830680E+02  2.44118994E+01  2.36699305E+00  1.45967041E+01
  23   23   23     Mn   25  --   1.29857291E+02  2.39201666E+01  2.36994447E+00  1.45965589E+01
  24   24   24     Mn   25  --   1.18576418E+02  2.37052763E+01  2.71208024E+00  1.46220805E+01
  25   25   25     Y    39  --   1.67616535E+02  3.69834887E+01  4.90082838E+00  1.04493738E+01
  26   26   26     Y    39  --   1.64313010E+02  3.68843815E+01  4.93230225E+00  1.04636129E+01
  27   27   27     Y    39  --   1.64316274E+02  3.69916795E+01  4.93352936E+00  1.04635858E+01
  28   28   28     Y    39  --   1.67607681E+02  3.79050555E+01  4.89907096E+00  1.04493346E+01
------------------------------------------------------------------------------------------------
  Sum                            2.33640463E+03  3.96394579E+02 -6.76525502E-12  2.12000000E+02
```

critic2 took 17.7 s, reading the grids included, with 16 threads (Intel(R) Xeon(R) Processor @ 2.80GHz).

| Element | Valence | Mean N | Hirshfeld charge (e) | Bader charge (e) |
| --- | --- | --- | --- | --- |
| Y | 11 | 10.456 | +0.544 | +2.227 |
| Mn | 15 | 14.609 | +0.391 | +1.490 |
| C | 4 | 3.792 | +0.208 | +2.089 |
| N | 5 | 5.243 | -0.243 | -1.674 |
| O | 6 | 6.300 | -0.300 | -1.378 |

The nominal charges are oxidation states that were assumed with the composition, and not calculated, so they need not be this structure's. Against them the mean Bader charges are Y +2.23 for +3 (74%), Mn +1.49 for +2 (75%), C +2.09 for +4 (52%), N -1.67 for -3 (56%) and O -1.38 for -2 (69%).

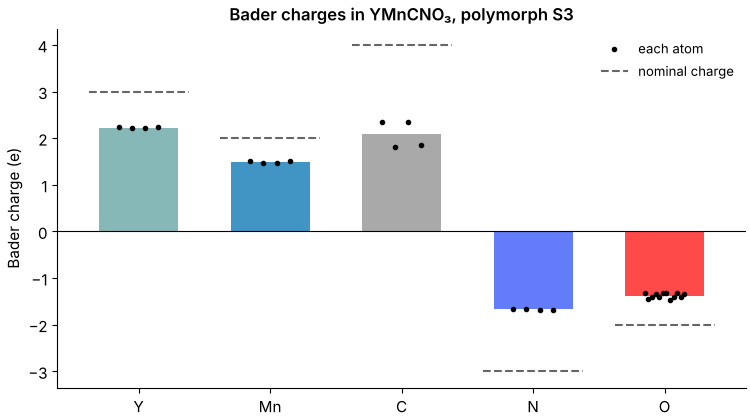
The Bader charge of each atom (dots) and each element's mean (bars), with the assumed nominal charges (dashed).

Neighbours are pairs with no third atom in the sphere that they span, and within 1.2 times either atom's nearest distance, with each distance scaled by the two covalent radii. A contact with under a fifth of the density of the densest one between the same elements is left out, as is one whose line dips twice. Along each pair's straight line the density of all electrons was interpolated, and its least value found. That lies close to the bond critical point of an unbent bond. It is low where closed shells touch, and higher where electrons are shared. Its place divides the distance into two radii.

| Pair | Distance (Å) | In the cell | Least density (e/Å³) | First radius (Å) | Second radius (Å) |
| --- | --- | --- | --- | --- | --- |
| C3–N2 | 1.221 | 2 | 2.911 | 0.43 | 0.79 |
| C2–N1 | 1.227 | 2 | 2.873 | 0.43 | 0.80 |
| C1–O6 | 1.278 | 2 | 2.467 | 0.42 | 0.86 |
| C1–O4 | 1.289 | 2 | 2.420 | 0.43 | 0.86 |
| C1–O1 | 1.295 | 1 | 2.382 | 0.43 | 0.87 |
| C1–O1 | 1.296 | 1 | 2.381 | 0.43 | 0.87 |
| Mn2–N2 | 2.061 | 2 | 0.538 | 1.01 | 1.05 |
| Mn1–N1 | 2.191 | 2 | 0.410 | 1.07 | 1.12 |
| Mn2–O3 | 1.969 | 2 | 0.628 | 0.98 | 0.98 |
| Mn1–O5 | 2.006 | 2 | 0.573 | 1.00 | 1.00 |
| Mn1–O2 | 2.158 | 2 | 0.417 | 1.06 | 1.10 |
| Mn2–O1 | 2.166 | 1 | 0.384 | 1.06 | 1.10 |
| Mn2–O1 | 2.167 | 1 | 0.383 | 1.06 | 1.11 |
| Mn2–O7 | 2.212 | 2 | 0.369 | 1.08 | 1.13 |
| Mn1–O4 | 2.241 | 1 | 0.302 | 1.10 | 1.14 |
| Mn1–O4 | 2.246 | 1 | 0.298 | 1.10 | 1.15 |
| Mn1–O4 | 2.252 | 1 | 0.319 | 1.10 | 1.15 |
| Mn1–O4 | 2.253 | 1 | 0.319 | 1.10 | 1.15 |
| Y2–O3 | 2.166 | 2 | 0.546 | 1.13 | 1.04 |
| Y2–O3 | 2.184 | 2 | 0.522 | 1.14 | 1.05 |
| Y1–O5 | 2.184 | 1 | 0.523 | 1.14 | 1.05 |
| Y1–O5 | 2.185 | 1 | 0.523 | 1.14 | 1.05 |
| Y1–O5 | 2.219 | 1 | 0.486 | 1.15 | 1.07 |
| Y1–O5 | 2.220 | 1 | 0.486 | 1.15 | 1.07 |
| Y2–O5 | 2.264 | 1 | 0.435 | 1.18 | 1.09 |
| Y2–O5 | 2.265 | 1 | 0.435 | 1.18 | 1.09 |
| Y1–O3 | 2.282 | 1 | 0.417 | 1.19 | 1.10 |
| Y1–O3 | 2.283 | 1 | 0.416 | 1.19 | 1.10 |
| Y2–O6 | 2.305 | 2 | 0.368 | 1.20 | 1.11 |
| Y1–O2 | 2.405 | 1 | 0.318 | 1.23 | 1.18 |
| Y1–O2 | 2.406 | 1 | 0.318 | 1.23 | 1.18 |
| Y1–O1 | 2.428 | 1 | 0.270 | 1.26 | 1.17 |
| Y1–O1 | 2.429 | 1 | 0.270 | 1.26 | 1.17 |
| Y2–O7 | 2.471 | 1 | 0.273 | 1.26 | 1.21 |
| Y2–O7 | 2.472 | 1 | 0.273 | 1.26 | 1.21 |
| Y2–N2 | 2.487 | 1 | 0.278 | 1.27 | 1.22 |
| Y2–N2 | 2.488 | 1 | 0.277 | 1.27 | 1.22 |
| Y1–N1 | 2.496 | 1 | 0.271 | 1.27 | 1.22 |
| Y1–N1 | 2.497 | 1 | 0.270 | 1.27 | 1.22 |
| Y1–N1 | 2.544 | 1 | 0.243 | 1.30 | 1.25 |
| Y1–N1 | 2.545 | 1 | 0.243 | 1.30 | 1.25 |
| Y2–N2 | 2.599 | 2 | 0.215 | 1.33 | 1.27 |
| Mn2–Mn2 | 3.048 | 1 | 0.111 | 1.52 | 1.52 |

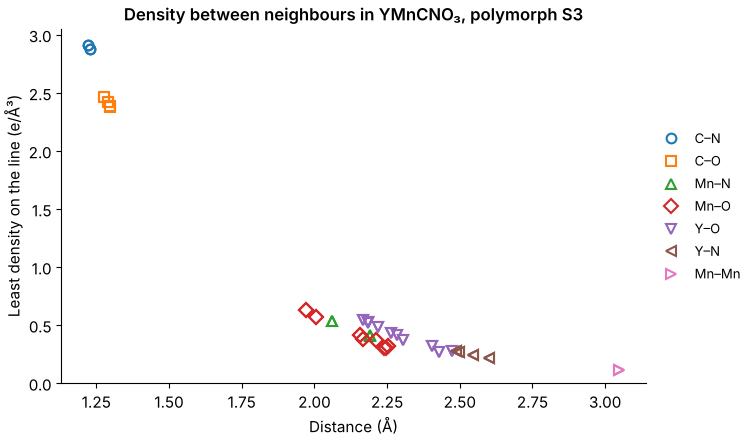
The least electron density on the straight line between each pair of neighbours, against their distance.

This is the density in e/Å³ along the densest contact of each pair of elements, against the share of the way from the first atom to the second.

| Share | C–N, 1.22 Å | C–O, 1.28 Å | Mn–N, 2.06 Å | Mn–O, 1.97 Å | Y–O, 2.17 Å | Y–N, 2.49 Å | Mn–Mn, 3.05 Å |
| --- | --- | --- | --- | --- | --- | --- | --- |
| 0.15 | 16.9 | 14.2 | 21.4 | 22.6 | 31.5 | 16.1 | 10 |
| 0.20 | 6.32 | 5.14 | 13.4 | 14.8 | 8.26 | 5.4 | 3.48 |
| 0.25 | 3.61 | 2.97 | 6.87 | 8.04 | 4.36 | 3.28 | 1.2 |
| 0.30 | 2.99 | 2.51 | 3.27 | 3.98 | 2.85 | 1.95 | 0.471 |
| 0.35 | 2.91 | 2.47 | 1.59 | 1.97 | 1.79 | 1.07 | 0.233 |
| 0.40 | 2.96 | 2.56 | 0.868 | 1.07 | 1.09 | 0.584 | 0.15 |
| 0.45 | 3.04 | 2.72 | 0.592 | 0.71 | 0.711 | 0.354 | 0.119 |
| 0.50 | 3.14 | 2.94 | 0.539 | 0.628 | 0.559 | 0.28 | 0.111 |
| 0.55 | 3.28 | 3.25 | 0.618 | 0.717 | 0.57 | 0.302 | 0.119 |
| 0.60 | 3.43 | 3.67 | 0.809 | 0.962 | 0.726 | 0.405 | 0.15 |
| 0.65 | 3.62 | 4.23 | 1.13 | 1.4 | 1.06 | 0.605 | 0.233 |
| 0.70 | 3.86 | 4.92 | 1.61 | 2.1 | 1.65 | 0.958 | 0.471 |
| 0.75 | 4.36 | 5.75 | 2.27 | 3.16 | 2.61 | 1.52 | 1.2 |
| 0.80 | 6.33 | 7.14 | 3.1 | 4.66 | 4.09 | 2.37 | 3.48 |
| 0.85 | 15.7 | 13.2 | 4.19 | 6.56 | 6.07 | 3.45 | 10 |

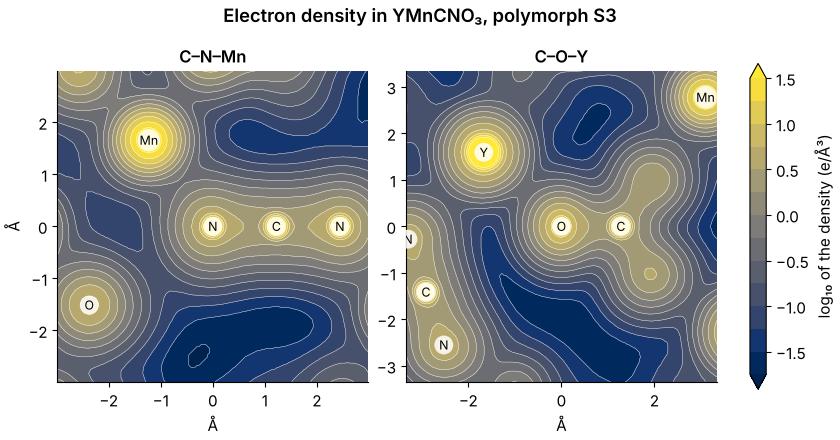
The density of all electrons in planes through C–N–Mn and C–O–Y, with contours a quarter of a decade apart. Atoms within 0.35 Å of a plane are labelled.

The electron localisation function, ELF, is near 1 where electrons pair, 0.5 in a uniform gas, and near 0 between closed shells. It was found from the smooth valence orbitals, as the mean of the two spins', on a grid of 24×48×80 points, so it is only qualitative near a nucleus, and means nothing inside the cores. These are its values along the same lines.

| Share | C–N | C–O | Mn–N | Mn–O | Y–O | Y–N | Mn–Mn |
| --- | --- | --- | --- | --- | --- | --- | --- |
| 0.25 | 0.51 | 0.50 | 0.70 | 0.70 | 0.69 | 0.71 | 0.40 |
| 0.30 | 0.71 | 0.70 | 0.58 | 0.61 | 0.66 | 0.69 | 0.17 |
| 0.35 | 0.82 | 0.82 | 0.35 | 0.40 | 0.57 | 0.61 | 0.12 |
| 0.40 | 0.86 | 0.87 | 0.16 | 0.20 | 0.41 | 0.40 | 0.10 |
| 0.45 | 0.87 | 0.88 | 0.12 | 0.12 | 0.26 | 0.17 | 0.11 |
| 0.50 | 0.87 | 0.87 | 0.24 | 0.19 | 0.19 | 0.11 | 0.12 |
| 0.55 | 0.85 | 0.85 | 0.48 | 0.40 | 0.26 | 0.23 | 0.11 |
| 0.60 | 0.81 | 0.82 | 0.72 | 0.64 | 0.49 | 0.57 | 0.10 |
| 0.65 | 0.73 | 0.76 | 0.84 | 0.79 | 0.73 | 0.80 | 0.12 |
| 0.70 | 0.60 | 0.66 | 0.87 | 0.83 | 0.83 | 0.87 | 0.18 |
| 0.75 | 0.43 | 0.54 | 0.85 | 0.81 | 0.84 | 0.88 | 0.40 |

| Pair | Mean ELF where the density is least |
| --- | --- |
| C–N | 0.82 |
| C–O | 0.78 |
| Mn–N | 0.20 |
| Mn–O | 0.16 |
| Y–O | 0.15 |
| Y–N | 0.11 |
| Mn–Mn | 0.12 |

Its maxima above 0.6 that lie over 0.45 Å from every nucleus mark bonding pairs, lone pairs, or the closed outer shell of an anion or a cation. One this close to a heavy atom can lie inside its core. In a void with almost no density the function is unreliable. Those over 0.5 Å beyond the nearest atom's covalent radius aren't listed. This is the highest beside each site.

| Nearest site | ELF | Fractional position | Distance (Å) | Next nearest | Its distance (Å) |
| --- | --- | --- | --- | --- | --- |
| O6 | 0.90 | 0.333 0.583 0.888 | 0.61 | C1 | 1.65 |
| O4 | 0.90 | 0.750 0.479 0.412 | 0.63 | C1 | 1.57 |
| O1 | 0.90 | 0.750 0.729 0.325 | 0.63 | C1 | 1.62 |
| N1 | 0.89 | 0.333 0.792 0.462 | 0.67 | C2 | 1.76 |
| N2 | 0.88 | 0.875 0.354 0.100 | 0.67 | C3 | 1.67 |
| C1 | 0.88 | 0.625 0.521 0.788 | 0.58 | O1 | 0.73 |
| C3 | 0.87 | 0.750 0.646 0.038 | 0.57 | N2 | 0.69 |
| C2 | 0.87 | 0.208 0.646 0.512 | 0.58 | N1 | 0.66 |
| O7 | 0.85 | 0.250 0.104 0.075 | 0.59 | Y2 | 1.89 |
| O3 | 0.85 | 0.750 0.042 0.262 | 0.60 | Y1 | 1.69 |
| O5 | 0.85 | 0.250 0.146 0.312 | 0.59 | Y2 | 1.68 |
| O2 | 0.85 | 0.708 0.104 0.575 | 0.62 | Y1 | 1.82 |
| Y2 | 0.78 | 0.250 0.979 0.900 | 0.54 | O3 | 1.94 |
| Y1 | 0.77 | 0.750 0.125 0.700 | 0.61 | O5 | 1.88 |
| Mn1 | 0.72 | 0.250 0.312 0.438 | 0.47 | O4 | 1.80 |
| Mn2 | 0.72 | 0.667 0.292 0.925 | 0.46 | O1 | 1.76 |

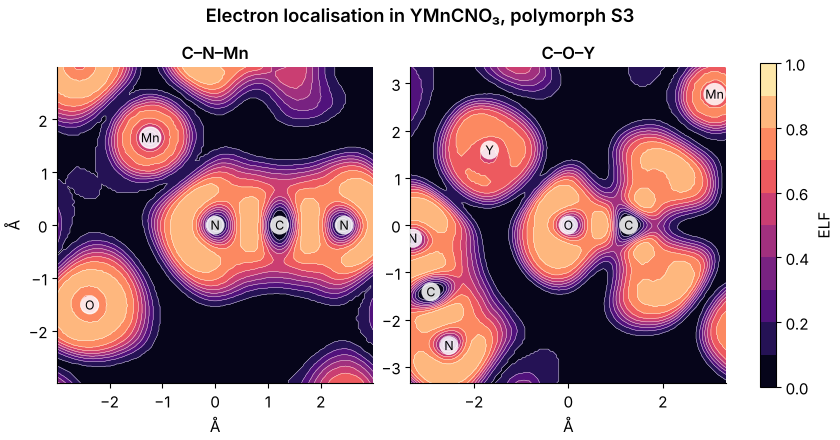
The electron localisation function of the valence electrons in planes through C–N–Mn and C–O–Y. Atoms within 0.35 Å of a plane are labelled, and values inside their cores mean nothing. Any specks or ragged edges where the density is low are numerical noise.

VASP averages an electron's electrostatic energy in the smooth density over a small sphere round each nucleus. Between atoms of one element, a lower energy tends to bind the core electrons more tightly. It isn't a core level, which also feels exchange and correlation, and the true shape of the atom's own shells inside its sphere. So calculated core levels can split by more or less. These are VASP's values in eV, with the atoms in order of atomic number.

```
 average (electrostatic) potential at core
       1-120.8925       2-119.3901       3-120.8902       4-119.6460       5-121.9426
       6-121.9426       7-122.2158       8-122.2162       9-120.5224      10-118.6261
      11-119.0460      12-120.3408      13-118.8860      14-120.2770      15-120.2752
      16-119.0045      17-118.8870      18-120.5226      19-119.0455      20-120.3350
      21 -93.5810      22 -94.0164      23 -94.0185      24 -93.5786      25 -39.1236
      26 -39.0559      27 -39.0550      28 -39.1231
```

| Site | Energy at the core (eV) | Below the element's mean (eV) | Madelung potential of the Bader charges (V) | Of the nominal charges (V) |
| --- | --- | --- | --- | --- |
| Y1 | -39.123 | +0.03 | -22.52 | -32.52 |
| Y2 | -39.055 | -0.03 | -22.33 | -31.87 |
| Mn1 | -93.580 | -0.22 | -17.31 | -24.13 |
| Mn2 | -94.017 | +0.22 | -17.28 | -25.14 |
| C1 | -120.891 | +0.69 | -34.63 | -53.69 |
| C2 | -119.390 | -0.81 | -29.15 | -56.67 |
| C3 | -119.646 | -0.56 | -29.90 | -57.30 |
| N1 | -121.943 | -0.14 | +23.06 | +44.69 |
| N2 | -122.216 | +0.14 | +23.56 | +44.98 |
| O1 | -120.523 | +0.88 | +19.61 | +32.22 |
| O2 | -118.626 | -1.02 | +15.02 | +18.23 |
| O3 | -119.046 | -0.60 | +15.81 | +20.20 |
| O4 | -120.338 | +0.69 | +20.00 | +33.20 |
| O5 | -118.886 | -0.76 | +16.03 | +20.37 |
| O6 | -120.276 | +0.63 | +20.18 | +34.06 |
| O7 | -119.004 | -0.64 | +14.93 | +18.20 |

The Madelung potentials are Ewald sums over point charges at the other nuclei. A higher one binds electrons more tightly, but it leaves out the atom's own charge and the shapes of its neighbours, so it need not follow small shifts. Their energy, E = ½ Σ qV, is -18.25 eV per atom with the Bader charges and -47.14 with the nominal ones.

## Thermal expansion and heat capacity of polymorph S3

The phonons here are calculated in the learned interatomic potential that was used for the structure search.

A harmonic crystal doesn't expand. A real one does because its frequencies change with strain, so that straining it can lower the phonons' free energy at the cost of some elastic energy. Two routes are taken. The first expands to first order about the static structure, which gives every direction. The second finds the least of the free energy over several volumes, which also gives the bulk modulus against temperature, but it keeps the static shape of the cell at each volume. Neither includes the change of frequency that the phonons' own amplitudes bring.

### Polymorph S3

The structure (P2, 28 atoms) was taken from DFT and relaxed again in the learned potential, since phonons need a structure at rest in the forces that are used. Its volume went from 12.365 to 12.348 Å³ per atom, a change of −0.1%, and the furthest that an atom moved within the cell was 0.088 Å. The conventional cell is then a = 7.557, b = 3.589 and c = 13.203 Å, with α = 90.0°, β = 105.1° and γ = 90.0°.

The force constants come from moving each of the 28 atoms of the primitive cell by ±0.02 Å along three axes, in a supercell of 2660 atoms. On a mesh of 16×8×4 wave vectors, which avoids Γ, the frequencies reach 65.13 THz and average 14.02 THz. The lowest is 0.34 THz, so none is imaginary.

The mesh's modes are spread as follows, per atom of the crystal. Each mode is divided among the elements by their shares of its kinetic energy.

| Frequency (THz) | All | C | N | O | Mn | Y |
| --- | --- | --- | --- | --- | --- | --- |
| 0.00 to 2.17 | 0.1401 | 0.0031 | 0.0026 | 0.0190 | 0.0900 | 0.0254 |
| 2.17 to 4.34 | 0.3810 | 0.0198 | 0.0131 | 0.1275 | 0.1013 | 0.1193 |
| 4.34 to 6.51 | 0.4689 | 0.0201 | 0.0302 | 0.1690 | 0.1160 | 0.1336 |
| 6.51 to 8.68 | 0.4667 | 0.0403 | 0.1006 | 0.1698 | 0.0638 | 0.0921 |
| 8.68 to 10.86 | 0.2824 | 0.0179 | 0.0831 | 0.1225 | 0.0239 | 0.0349 |
| 10.86 to 13.03 | 0.1699 | 0.0115 | 0.0478 | 0.0828 | 0.0205 | 0.0073 |
| 13.03 to 15.20 | 0.1519 | 0.0022 | 0.0046 | 0.1341 | 0.0035 | 0.0076 |
| 15.20 to 17.37 | 0.1122 | 0.0013 | 0.0009 | 0.1004 | 0.0041 | 0.0055 |
| 17.37 to 19.54 | 0.1127 | 0.0018 | 0.0007 | 0.1032 | 0.0048 | 0.0023 |
| 19.54 to 21.71 | 0.2857 | 0.0994 | 0.0532 | 0.1321 | 0.0006 | 0.0004 |
| 23.88 to 26.05 | 0.0714 | 0.0558 | 0.0000 | 0.0156 | 0.0000 | 0.0000 |
| 32.57 to 34.74 | 0.0714 | 0.0002 | 0.0000 | 0.0711 | 0.0000 | 0.0000 |
| 39.08 to 41.25 | 0.0714 | 0.0001 | 0.0713 | 0.0000 | 0.0000 | 0.0000 |
| 41.25 to 43.42 | 0.0611 | 0.0449 | 0.0001 | 0.0161 | 0.0001 | 0.0000 |
| 43.42 to 45.59 | 0.0818 | 0.0592 | 0.0001 | 0.0223 | 0.0000 | 0.0000 |
| 58.62 to 60.79 | 0.0074 | 0.0053 | 0.0021 | 0.0000 | 0.0000 | 0.0000 |
| 60.79 to 62.96 | 0.0427 | 0.0305 | 0.0121 | 0.0001 | 0.0000 | 0.0000 |
| 62.96 to 65.13 | 0.0213 | 0.0152 | 0.0061 | 0.0001 | 0.0000 | 0.0000 |

#### Heat capacity and entropy

With x = hν/kT, a mode adds k·x²eˣ/(eˣ − 1)² to the heat capacity, k[x/(eˣ − 1) − ln(1 − e⁻ˣ)] to the entropy, and hν/2 + kT ln(1 − e⁻ˣ) to the free energy. These are averaged over the mesh, and given per atom. The mean square frequency is 369.07 THz², which corresponds to a Debye temperature of (h/k)·√(5⟨ν²⟩/3) = 1190 K.

| T (K) | Free energy (meV) | Energy (meV) | Entropy (k) | Cv (k) | Cv (J/(g K)) |
| --- | --- | --- | --- | --- | --- |
| 0 | 86.94 | 86.94 | 0.0000 | 0.0000 | 0.0000 |
| 30 | 86.90 | 87.06 | 0.0609 | 0.1487 | 0.0397 |
| 40 | 86.82 | 87.23 | 0.1184 | 0.2586 | 0.0691 |
| 50 | 86.69 | 87.51 | 0.1891 | 0.3810 | 0.1018 |
| 75 | 86.06 | 88.67 | 0.4034 | 0.6956 | 0.1858 |
| 100 | 84.94 | 90.48 | 0.6433 | 0.9783 | 0.2614 |
| 125 | 83.29 | 92.85 | 0.8879 | 1.2160 | 0.3248 |
| 150 | 81.12 | 95.69 | 1.1277 | 1.4141 | 0.3778 |
| 200 | 75.27 | 102.48 | 1.5790 | 1.7214 | 0.4599 |
| 250 | 67.57 | 110.41 | 1.9884 | 1.9451 | 0.5196 |
| 300 | 58.19 | 119.17 | 2.3586 | 2.1134 | 0.5646 |
| 350 | 47.29 | 128.56 | 2.6946 | 2.2438 | 0.5994 |
| 400 | 35.01 | 138.46 | 3.0012 | 2.3476 | 0.6272 |
| 450 | 21.47 | 148.77 | 3.2828 | 2.4320 | 0.6497 |
| 500 | 6.75 | 159.40 | 3.5427 | 2.5018 | 0.6683 |
| 600 | −25.83 | 181.45 | 4.0089 | 2.6093 | 0.6971 |
| 700 | −62.17 | 204.28 | 4.4173 | 2.6870 | 0.7178 |
| 800 | −101.83 | 227.70 | 4.7801 | 2.7448 | 0.7333 |
| 900 | −144.45 | 251.55 | 5.1060 | 2.7886 | 0.7450 |
| 1000 | −189.74 | 275.73 | 5.4016 | 2.8225 | 0.7540 |

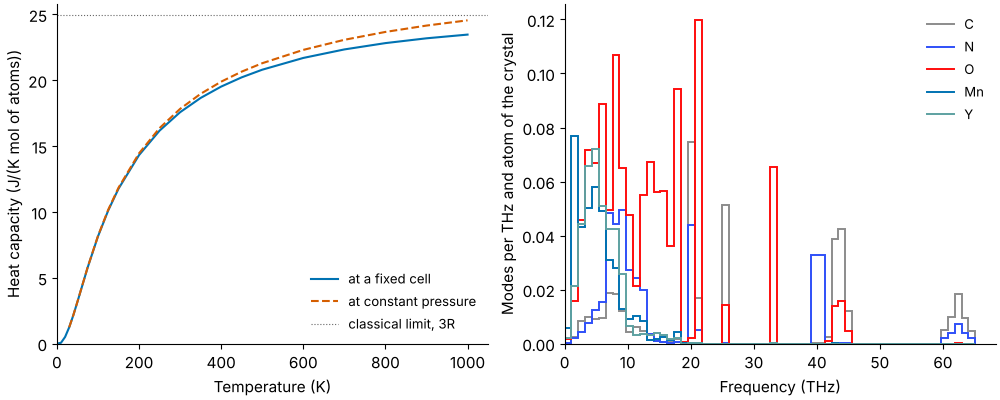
The lattice's heat capacity in S3 (left), and the density of the phonons from which it comes, divided among the elements by their shares of each mode's kinetic energy (right).

#### Stiffness

The cell was strained by ±0.6% in each of the six Voigt directions, with shears as engineering strains, and its atoms were relaxed each time. x, y and z are the Cartesian axes in which the conventional cell's unit vectors are a = (0.000, −1.000, 0.000), b = (1.000, 0.000, 0.000), c = (0.000, 0.261, 0.965). Stresses are in GPa, and positive in tension.

| Strain | xx | yy | zz | yz | xz | xy | Energy (meV/atom) | Largest shift (Å) |
| --- | --- | --- | --- | --- | --- | --- | --- | --- |
| +xx | 0.723 | 0.427 | 0.471 | 0.113 | 0.000 | 0.000 | 0.172 | 0.020 |
| −xx | −0.782 | −0.447 | −0.492 | −0.110 | 0.000 | 0.000 | 0.181 | 0.019 |
| +yy | 0.426 | 1.522 | 0.542 | −0.100 | 0.000 | 0.000 | 0.352 | 0.019 |
| −yy | −0.448 | −1.534 | −0.565 | 0.097 | 0.000 | 0.000 | 0.354 | 0.021 |
| +zz | 0.472 | 0.541 | 1.009 | −0.031 | 0.000 | 0.000 | 0.238 | 0.016 |
| −zz | −0.491 | −0.565 | −1.036 | 0.029 | 0.000 | 0.000 | 0.242 | 0.015 |
| +yz | 0.108 | −0.101 | −0.033 | 0.370 | 0.000 | 0.000 | 0.089 | 0.009 |
| −yz | −0.115 | 0.095 | 0.027 | −0.368 | 0.000 | 0.000 | 0.089 | 0.009 |
| +xz | −0.010 | −0.002 | −0.011 | 0.004 | 0.302 | 0.079 | 0.070 | 0.025 |
| −xz | −0.010 | −0.002 | −0.011 | 0.004 | −0.302 | −0.079 | 0.070 | 0.025 |
| +xy | 0.001 | 0.002 | 0.000 | 0.000 | 0.079 | 0.153 | 0.039 | 0.014 |
| −xy | 0.001 | 0.002 | 0.000 | 0.000 | −0.079 | −0.153 | 0.039 | 0.014 |

Each column of the stiffness is the difference between two such stresses over 0.012. So C₁₁ = (0.723 − (−0.782))/0.012 = 125.4 GPa. Making the matrix symmetric and giving it the relaxed structure's symmetry changes no entry by more than 0.1 GPa.

| C (GPa) | xx | yy | zz | yz | xz | xy |
| --- | --- | --- | --- | --- | --- | --- |
| xx | 125.4 | 72.8 | 80.3 | 18.6 | 0.0 | 0.0 |
| yy | 72.8 | 254.7 | 92.2 | −16.4 | 0.0 | 0.0 |
| zz | 80.3 | 92.2 | 170.4 | −5.0 | 0.0 | 0.0 |
| yz | 18.6 | −16.4 | −5.0 | 61.5 | 0.0 | 0.0 |
| xz | 0.0 | 0.0 | 0.0 | 0.0 | 50.4 | 13.2 |
| xy | 0.0 | 0.0 | 0.0 | 0.0 | 13.2 | 25.5 |

Its least eigenvalue is 19.8 GPa, so it resists every strain. Its inverse is the compliance S, and one over the sum of S's upper left nine entries is the static bulk modulus under even pressure, 104.7 GPa.

#### Grüneisen parameters

The force constants were calculated again in each of the twelve strained cells. A mode with eigenvector e and angular frequency ω then has γᵢ = −⟨e|∂D/∂εᵢ|e⟩/(2ω²) = −∂ln ω/∂εᵢ, where D is the dynamical matrix, and its volume parameter is the mean of γ along x, y and z. The optical modes at Γ are these. Each tensor is given the relaxed structure's symmetry, since a supercell can have less. Modes within 0.005 THz share their mean. No separate long-range electric term is added to the phonons, so the splitting of longitudinal from transverse optical modes is missing at Γ and rough near it.

| Mode | THz | Mostly | γ xx | γ yy | γ zz | γ volume |
| --- | --- | --- | --- | --- | --- | --- |
| 4 | 0.92 | Mn 88% | 8.29 | 10.25 | 16.17 | 11.57 |
| 5 | 1.41 | Mn 84% | 11.31 | 1.78 | 6.34 | 6.47 |
| 6 | 1.87 | Mn 77% | 0.79 | 2.73 | 2.56 | 2.02 |
| 7 | 2.51 | Mn 44% | 1.01 | 0.42 | 2.33 | 1.25 |
| 8 | 2.65 | O 38% | −1.36 | 0.72 | 2.69 | 0.68 |
| 9 | 2.67 | Mn 45% | 0.05 | 0.35 | 1.63 | 0.68 |
| 10 | 3.03 | Y 60% | −0.09 | 0.24 | 0.23 | 0.13 |
| 11 | 3.07 | O 57% | −2.19 | 0.95 | 3.52 | 0.76 |
| 12 | 3.17 | O 42% | −1.33 | −0.32 | 1.64 | 0.00 |
| 13 | 3.59 | Y 48% | 0.83 | 0.65 | 2.22 | 1.23 |
| 14 | 3.63 | Mn 49% | −1.55 | −0.30 | −0.39 | −0.75 |
| 15 | 3.90 | Y 38% | 0.92 | 1.48 | 0.62 | 1.01 |
| 16 | 4.03 | Y 46% | 0.80 | 1.05 | 0.69 | 0.85 |
| 17 | 4.06 | O 44% | −0.61 | 0.72 | 1.32 | 0.48 |
| 18 | 4.55 | O 35% | 0.74 | 0.57 | 0.27 | 0.53 |
| 19 | 4.62 | Y 46% | 0.41 | 0.75 | 0.57 | 0.58 |
| 20 | 4.66 | Y 50% | −0.12 | 0.87 | 1.04 | 0.60 |
| 21 | 5.00 | Mn 47% | 0.69 | 1.09 | 1.00 | 0.93 |
| 22 | 5.11 | Mn 42% | 0.93 | 0.82 | 0.83 | 0.86 |
| 23 | 5.19 | Y 60% | −0.16 | 1.99 | 2.69 | 1.51 |
| 24 | 5.61 | O 45% | 1.22 | 1.28 | 1.88 | 1.46 |
| 25 | 5.71 | O 71% | 0.75 | 1.43 | 2.41 | 1.53 |
| 26 | 5.96 | O 50% | 0.42 | 1.51 | 2.36 | 1.43 |
| 27 | 6.05 | O 61% | 1.07 | 1.79 | 2.98 | 1.95 |
| 28 | 6.19 | Y 37% | 0.09 | 3.31 | 4.18 | 2.53 |
| 29 | 6.54 | N 35% | 2.59 | 1.90 | 3.06 | 2.52 |
| 30 | 6.65 | Y 34% | 0.51 | 1.45 | 2.66 | 1.54 |
| 31 | 6.73 | N 37% | 2.66 | 2.18 | 2.78 | 2.54 |
| 32 | 6.96 | O 46% | 1.83 | 2.40 | 1.35 | 1.86 |
| 33 | 7.01 | N 70% | 2.31 | 0.90 | 2.38 | 1.86 |
| 34 | 7.49 | Mn 36% | 0.96 | 0.69 | 1.00 | 0.89 |
| 35 | 7.56 | O 61% | 0.83 | 2.32 | 3.04 | 2.07 |
| 36 | 7.76 | O 56% | 1.48 | 1.24 | 1.38 | 1.37 |
| 37 | 7.93 | O 71% | 0.50 | 1.42 | 2.72 | 1.55 |
| 38 | 8.06 | N 66% | 2.27 | 1.60 | 1.84 | 1.90 |
| 39 | 8.40 | O 52% | 0.28 | 2.96 | 1.62 | 1.62 |
| 40 | 8.50 | O 55% | 1.24 | 2.52 | 1.32 | 1.69 |
| 41 | 8.58 | O 61% | 1.58 | 2.20 | 1.67 | 1.82 |
| 42 | 8.69 | O 54% | −0.54 | 1.49 | 1.54 | 0.83 |
| 43 | 8.95 | O 58% | 0.91 | 0.89 | 1.75 | 1.19 |
| 44 | 8.97 | N 49% | 1.67 | 1.42 | 2.31 | 1.80 |
| 45 | 9.07 | N 46% | 1.28 | 1.98 | 2.44 | 1.90 |
| 46 | 9.23 | Y 45% | 1.22 | 1.07 | 1.07 | 1.12 |
| 47 | 9.74 | O 59% | 0.61 | 1.93 | 1.67 | 1.40 |
| 48 | 10.52 | N 73% | 0.69 | 1.64 | 1.37 | 1.23 |
| 49 | 10.63 | O 55% | −0.07 | 1.92 | 1.37 | 1.07 |
| 50 | 11.82 | N 31% | 0.51 | 2.02 | 1.32 | 1.28 |
| 51 | 11.91 | N 70% | 1.27 | 2.32 | 1.20 | 1.60 |
| 52 | 13.12 | O 84% | 0.85 | 1.23 | 0.71 | 0.93 |
| 53 | 13.12 | O 64% | 0.85 | 1.23 | 0.71 | 0.93 |
| 54 | 13.28 | O 85% | 1.16 | 1.40 | 0.98 | 1.18 |
| 55 | 13.55 | O 89% | 1.05 | 1.22 | 1.08 | 1.12 |
| 56 | 13.57 | O 89% | 1.25 | 1.27 | 0.90 | 1.14 |
| 57 | 15.07 | O 92% | 0.79 | 1.17 | 1.90 | 1.29 |
| 58 | 15.85 | O 93% | 1.27 | 1.33 | 1.06 | 1.22 |
| 59 | 15.89 | O 94% | 1.10 | 1.35 | 0.96 | 1.14 |
| 60 | 16.24 | O 91% | 1.13 | 1.14 | 1.15 | 1.14 |
| 61 | 16.30 | O 91% | 1.09 | 1.13 | 1.21 | 1.14 |
| 62 | 16.32 | O 84% | 0.78 | 1.20 | 1.64 | 1.21 |
| 63 | 17.70 | O 90% | 1.22 | 1.05 | 1.37 | 1.21 |
| 64 | 17.72 | O 92% | 1.20 | 1.03 | 1.35 | 1.19 |
| 65 | 19.62 | C 67% | −0.14 | −0.24 | −0.05 | −0.14 |
| 66 | 19.88 | C 65% | −0.20 | −0.16 | −0.04 | −0.13 |
| 67 | 20.34 | C 63% | −0.11 | −0.12 | −0.12 | −0.12 |
| 68 | 20.75 | C 51% | 0.06 | 0.03 | −0.11 | −0.01 |
| 69 | 20.92 | O 85% | 0.08 | 0.16 | 0.25 | 0.16 |
| 70 | 20.92 | O 89% | 0.08 | 0.16 | 0.25 | 0.16 |
| 71 | 21.63 | O 92% | 0.28 | 0.74 | 0.04 | 0.35 |
| 72 | 21.64 | O 92% | 0.29 | 0.73 | 0.04 | 0.36 |
| 73 | 25.68 | C 79% | −0.13 | 0.04 | 0.00 | −0.03 |
| 74 | 25.69 | C 79% | −0.13 | 0.04 | 0.02 | −0.03 |
| 75 | 33.21 | O 100% | 0.29 | 0.58 | 0.20 | 0.35 |
| 76 | 33.22 | O 100% | 0.29 | 0.58 | 0.20 | 0.35 |
| 77 | 39.58 | N 100% | 0.34 | 0.48 | 0.38 | 0.40 |
| 78 | 40.43 | N 100% | 0.29 | 0.65 | 0.48 | 0.47 |
| 79 | 43.13 | C 73% | 0.25 | 0.66 | 0.27 | 0.39 |
| 80 | 43.28 | C 73% | 0.24 | 0.60 | 0.28 | 0.37 |
| 81 | 44.00 | C 72% | 0.29 | 0.36 | 0.10 | 0.25 |
| 82 | 45.07 | C 72% | 0.31 | 0.38 | 0.06 | 0.25 |
| 83 | 62.20 | C 71% | 0.34 | 0.56 | 0.39 | 0.43 |
| 84 | 63.59 | C 71% | 0.35 | 0.75 | 0.46 | 0.52 |

Over the whole mesh, with the branches numbered by frequency at each wave vector:

| Branch | Range (THz) | Mean γ | Its standard deviation | Heat capacity at 300 K (k) | Mostly |
| --- | --- | --- | --- | --- | --- |
| 1 | 0.34 to 1.64 | 7.27 | 2.34 | 0.996 | Mn 76% |
| 2 | 0.45 to 1.90 | 5.63 | 2.37 | 0.995 | Mn 64% |
| 3 | 0.89 to 2.29 | 5.35 | 1.47 | 0.993 | Mn 64% |
| 4 | 0.98 to 2.71 | 3.05 | 1.46 | 0.991 | Mn 50% |
| 5 | 1.43 to 2.96 | 1.18 | 1.10 | 0.987 | Mn 43% |
| 6 | 1.83 to 3.25 | 0.64 | 0.59 | 0.984 | O 35% |
| 7 | 2.00 to 3.43 | 0.66 | 0.46 | 0.982 | O 39% |
| 8 | 2.41 to 3.64 | 0.67 | 0.50 | 0.979 | Y 33% |
| 9 | 2.66 to 3.76 | 0.63 | 0.35 | 0.977 | O 37% |
| 10 | 2.84 to 3.96 | 0.70 | 0.35 | 0.975 | O 34% |
| 11 | 2.92 to 4.16 | 0.44 | 0.35 | 0.972 | O 34% |
| 12 | 3.11 to 4.27 | 0.65 | 0.27 | 0.969 | Y 33% |
| 13 | 3.40 to 4.44 | 0.77 | 0.34 | 0.966 | O 34% |
| 14 | 3.55 to 4.56 | 0.70 | 0.31 | 0.964 | Y 31% |
| 15 | 3.74 to 4.81 | 0.86 | 0.35 | 0.961 | O 33% |
| 16 | 3.92 to 4.93 | 0.82 | 0.34 | 0.958 | O 37% |
| 17 | 4.09 to 5.03 | 0.80 | 0.27 | 0.955 | O 33% |
| 18 | 4.31 to 5.15 | 0.82 | 0.26 | 0.952 | Y 34% |
| 19 | 4.44 to 5.36 | 0.90 | 0.23 | 0.949 | Y 37% |
| 20 | 4.61 to 5.45 | 0.85 | 0.21 | 0.946 | Y 36% |
| 21 | 4.92 to 5.63 | 0.99 | 0.22 | 0.942 | Y 32% |
| 22 | 5.04 to 5.81 | 1.05 | 0.20 | 0.939 | O 35% |
| 23 | 5.27 to 5.94 | 1.18 | 0.23 | 0.935 | O 35% |
| 24 | 5.53 to 6.09 | 1.22 | 0.17 | 0.930 | O 48% |
| 25 | 5.73 to 6.32 | 1.30 | 0.19 | 0.927 | O 47% |
| 26 | 5.87 to 6.37 | 1.37 | 0.23 | 0.924 | O 50% |
| 27 | 6.01 to 6.55 | 1.40 | 0.22 | 0.920 | O 45% |
| 28 | 6.25 to 6.73 | 1.64 | 0.36 | 0.915 | O 31% |
| 29 | 6.46 to 6.87 | 1.82 | 0.41 | 0.910 | O 29% |
| 30 | 6.55 to 7.26 | 1.89 | 0.33 | 0.905 | N 29% |
| 31 | 6.65 to 7.38 | 1.90 | 0.27 | 0.901 | N 30% |
| 32 | 6.79 to 7.56 | 1.82 | 0.21 | 0.896 | O 27% |
| 33 | 6.87 to 7.72 | 1.74 | 0.21 | 0.893 | O 29% |
| 34 | 7.03 to 7.92 | 1.56 | 0.24 | 0.887 | O 34% |
| 35 | 7.24 to 8.08 | 1.76 | 0.22 | 0.882 | O 40% |
| 36 | 7.59 to 8.13 | 1.76 | 0.24 | 0.877 | O 41% |
| 37 | 7.85 to 8.30 | 1.73 | 0.25 | 0.872 | O 50% |
| 38 | 7.91 to 8.55 | 1.57 | 0.23 | 0.868 | O 41% |
| 39 | 8.01 to 8.70 | 1.61 | 0.24 | 0.865 | O 46% |
| 40 | 8.29 to 8.81 | 1.38 | 0.22 | 0.860 | O 44% |
| 41 | 8.44 to 8.93 | 1.36 | 0.22 | 0.855 | O 47% |
| 42 | 8.60 to 9.03 | 1.25 | 0.22 | 0.851 | O 42% |
| 43 | 8.85 to 9.16 | 1.30 | 0.14 | 0.845 | O 46% |
| 44 | 8.96 to 9.42 | 1.34 | 0.21 | 0.839 | N 41% |
| 45 | 9.07 to 9.62 | 1.30 | 0.24 | 0.834 | N 37% |
| 46 | 9.18 to 9.93 | 1.27 | 0.23 | 0.824 | O 47% |
| 47 | 9.71 to 10.48 | 1.35 | 0.13 | 0.811 | O 52% |
| 48 | 9.97 to 10.85 | 1.19 | 0.17 | 0.802 | O 50% |
| 49 | 10.51 to 11.20 | 0.99 | 0.26 | 0.785 | O 45% |
| 50 | 10.83 to 11.87 | 1.18 | 0.15 | 0.770 | O 40% |
| 51 | 11.25 to 12.41 | 1.33 | 0.11 | 0.749 | N 41% |
| 52 | 11.98 to 12.98 | 1.41 | 0.16 | 0.733 | N 41% |
| 53 | 12.20 to 13.37 | 1.19 | 0.07 | 0.713 | O 87% |
| 54 | 12.42 to 13.59 | 1.17 | 0.05 | 0.706 | O 87% |
| 55 | 12.71 to 14.16 | 1.34 | 0.16 | 0.692 | O 88% |
| 56 | 13.27 to 14.46 | 1.28 | 0.13 | 0.678 | O 88% |
| 57 | 14.36 to 15.41 | 1.27 | 0.11 | 0.641 | O 89% |
| 58 | 14.67 to 15.70 | 1.23 | 0.06 | 0.629 | O 88% |
| 59 | 15.24 to 16.50 | 1.22 | 0.07 | 0.602 | O 89% |
| 60 | 15.57 to 16.70 | 1.16 | 0.04 | 0.593 | O 89% |
| 61 | 16.32 to 17.92 | 1.02 | 0.07 | 0.549 | O 93% |
| 62 | 16.44 to 18.01 | 1.01 | 0.04 | 0.539 | O 92% |
| 63 | 17.70 to 18.37 | 1.08 | 0.09 | 0.519 | O 92% |
| 64 | 17.75 to 18.54 | 1.04 | 0.06 | 0.513 | O 89% |
| 65 | 19.63 to 20.14 | −0.08 | 0.03 | 0.456 | C 63% |
| 66 | 19.89 to 20.27 | −0.12 | 0.03 | 0.449 | C 64% |
| 67 | 20.27 to 20.44 | −0.10 | 0.03 | 0.442 | C 62% |
| 68 | 20.44 to 20.80 | −0.05 | 0.02 | 0.435 | C 55% |
| 69 | 20.92 to 20.94 | 0.18 | 0.01 | 0.423 | O 89% |
| 70 | 20.92 to 20.94 | 0.18 | 0.00 | 0.423 | O 89% |
| 71 | 21.63 to 21.65 | 0.36 | 0.00 | 0.401 | O 92% |
| 72 | 21.64 to 21.66 | 0.36 | 0.00 | 0.400 | O 92% |
| 73 | 25.68 to 25.94 | −0.03 | 0.01 | 0.283 | C 78% |
| 74 | 25.69 to 25.95 | −0.03 | 0.01 | 0.282 | C 78% |
| 75 | 33.16 to 33.21 | 0.36 | 0.00 | 0.141 | O 100% |
| 76 | 33.16 to 33.22 | 0.36 | 0.00 | 0.141 | O 100% |
| 77 | 39.51 to 39.58 | 0.40 | 0.00 | 0.072 | N 100% |
| 78 | 40.39 to 40.44 | 0.47 | 0.00 | 0.065 | N 100% |
| 79 | 42.30 to 43.68 | 0.41 | 0.01 | 0.050 | C 73% |
| 80 | 42.33 to 43.84 | 0.41 | 0.02 | 0.049 | C 73% |
| 81 | 44.09 to 44.64 | 0.27 | 0.02 | 0.042 | C 72% |
| 82 | 44.19 to 45.04 | 0.27 | 0.02 | 0.041 | C 72% |
| 83 | 60.64 to 63.29 | 0.43 | 0.01 | 0.005 | C 72% |
| 84 | 62.20 to 65.13 | 0.53 | 0.02 | 0.004 | C 71% |

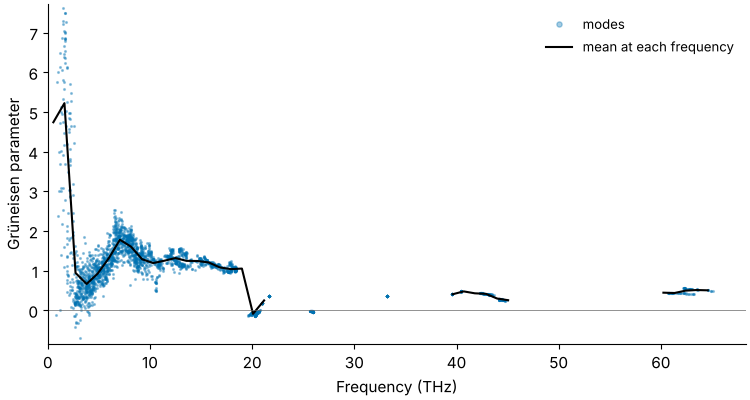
The volume Grüneisen parameters of 2,500 modes of S3 picked at random from the mesh, of which 19 lie outside the plot. A positive one softens as the crystal swells. Modes with a negative one hold 4.7% of the heat capacity at 300 K.

#### Expansion to first order

Warming at a fixed cell builds up a thermal pressure, positive in compression, whose slope with temperature is Σ c·γᵢ/V over the modes, where c is a mode's heat capacity. Letting the cell yield turns that into α = S·Σ c·γ/V. At 300 K, Cv = 2.1134 k per atom and V = 12.348 Å³ per atom, so Cv/V = 2.3630 MPa/K.

| Direction | γ, weighted by heat capacity | Thermal pressure's slope (MPa/K) | α (10⁻⁶/K) |
| --- | --- | --- | --- |
| xx | 1.339 | 3.165 | 18.61 |
| yy | 1.234 | 2.915 | 0.86 |
| zz | 1.584 | 3.743 | 12.38 |
| yz | −0.201 | −0.476 | −12.12 |
| xz | 0.000 | 0.000 | 0.00 |
| xy | 0.000 | 0.000 | 0.00 |

The first three add up to a volume coefficient of 31.9×10⁻⁶/K, and the shears are engineering strains. The tensor's principal values are −1.7, 15.0, 18.6×10⁻⁶/K. Zero-point motion alone swells the static cell by 0.71% in volume. The heat capacity at constant pressure adds T·V·α·C·α, which is 0.0305 k per atom at 300 K.

| T (K) | γ = αBV/Cv | α along a (10⁻⁶/K) | along b | along c | α volume | Volume over the static one (%) | Cp (J/(K mol of atoms)) |
| --- | --- | --- | --- | --- | --- | --- | --- |
| 30 | 4.394 | −2.01 | 9.02 | −2.26 | 6.98 | 0.721 | 1.239 |
| 40 | 3.356 | −2.45 | 11.17 | −2.22 | 9.27 | 0.729 | 2.155 |
| 50 | 2.752 | −2.63 | 12.47 | −1.76 | 11.20 | 0.740 | 3.175 |
| 75 | 2.092 | −2.50 | 14.39 | 0.05 | 15.54 | 0.773 | 5.802 |
| 100 | 1.846 | −2.02 | 15.56 | 1.92 | 19.29 | 0.817 | 8.170 |
| 125 | 1.720 | −1.47 | 16.35 | 3.53 | 22.34 | 0.869 | 10.166 |
| 150 | 1.639 | −0.95 | 16.93 | 4.83 | 24.76 | 0.928 | 11.838 |
| 200 | 1.533 | −0.12 | 17.73 | 6.66 | 28.19 | 1.061 | 14.448 |
| 250 | 1.463 | 0.46 | 18.25 | 7.81 | 30.39 | 1.208 | 16.366 |
| 300 | 1.411 | 0.87 | 18.61 | 8.54 | 31.85 | 1.364 | 17.825 |
| 350 | 1.372 | 1.17 | 18.87 | 9.04 | 32.88 | 1.526 | 18.969 |
| 400 | 1.341 | 1.40 | 19.07 | 9.39 | 33.63 | 1.692 | 19.893 |
| 450 | 1.316 | 1.58 | 19.22 | 9.63 | 34.20 | 1.862 | 20.654 |
| 500 | 1.296 | 1.73 | 19.34 | 9.82 | 34.64 | 2.034 | 21.294 |
| 600 | 1.266 | 1.96 | 19.51 | 10.07 | 35.27 | 2.384 | 22.307 |
| 700 | 1.244 | 2.12 | 19.63 | 10.23 | 35.71 | 2.739 | 23.072 |
| 800 | 1.228 | 2.24 | 19.72 | 10.34 | 36.02 | 3.097 | 23.670 |
| 900 | 1.217 | 2.33 | 19.78 | 10.41 | 36.24 | 3.459 | 24.153 |
| 1000 | 1.208 | 2.40 | 19.83 | 10.47 | 36.42 | 3.822 | 24.551 |

Under 30 K the mesh is too coarse for the few modes that count.

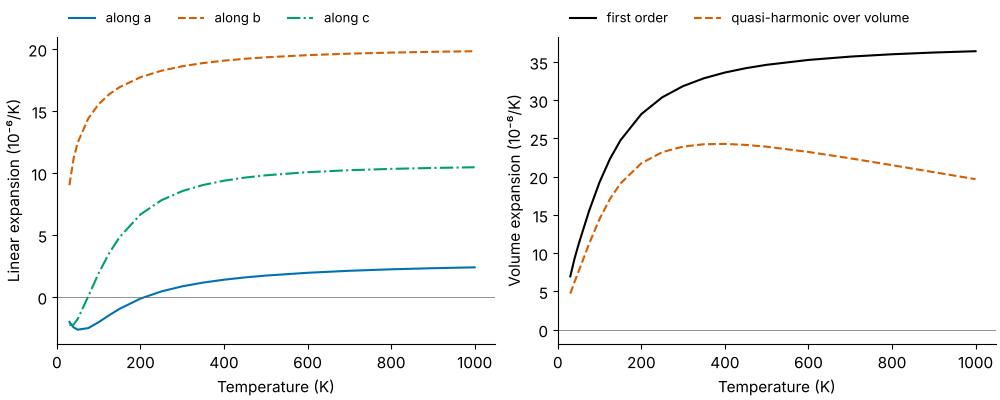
The coefficients of thermal expansion of S3, along the conventional cell's axes to first order (left) and of its volume (right). The quasi-harmonic curve ends where its least free energy leaves the volumes in the fit, or at 1,000 K.

#### The quasi-harmonic approximation over volume

At each of these volumes the cell's shape and the atoms were relaxed in the static potential, and the phonons were calculated again. Energies are in meV per atom, the static one being measured from the static minimum.

| Change (%) | Volume (Å³/atom) | Static energy | Static pressure (GPa) | Lowest mode (THz) | Mean (THz) | Phonons' free energy at 0 K | 300 K | 600 K | 900 K | In the fit |
| --- | --- | --- | --- | --- | --- | --- | --- | --- | --- | --- |
| −3.5 | 11.916 | 5.37 | 4.126 | 0.35 | 14.361 | 89.09 | 61.96 | −19.34 | −135.08 | no |
| −2.0 | 12.101 | 1.70 | 2.249 | 0.35 | 14.202 | 88.10 | 60.18 | −22.42 | −139.53 | yes |
| −1.0 | 12.224 | 0.41 | 1.091 | 0.36 | 14.109 | 87.52 | 59.24 | −24.02 | −141.82 | yes |
| 0.0 | 12.348 | 0.00 | 0.000 | 0.34 | 14.015 | 86.94 | 58.19 | −25.83 | −144.45 | yes |
| 1.0 | 12.471 | 0.39 | −1.002 | 0.33 | 13.923 | 86.37 | 57.02 | −27.90 | −147.46 | yes |
| 2.0 | 12.595 | 1.52 | −1.918 | 0.33 | 13.841 | 85.86 | 56.06 | −29.56 | −149.87 | yes |
| 3.5 | 12.780 | 4.47 | −3.170 | 0.33 | 13.733 | 85.19 | 55.14 | −31.06 | −151.99 | yes |
| 5.0 | 12.965 | 8.81 | −4.316 | 0.34 | 13.628 | 84.54 | 54.16 | −32.69 | −154.33 | yes |
| 7.0 | 13.212 | 16.55 | −5.685 | 0.17 | 13.482 | 83.64 | 52.55 | −35.48 | −158.38 | no |
| 9.5 | 13.521 | 28.95 | −7.162 | 0.33 | 13.319 | 82.63 | 51.15 | −37.80 | −161.68 | no |

Modes that are imaginary or under 0.1 THz are left out of the sums, and take their entropy with them. So the fit uses the longest run of volumes round the static one in which a real lowest mode keeps a third of its frequency, the share that is left out changes by under 0.05%, the cell relaxed, and the results lie on smooth curves.

The static energy is fitted by a third-order Birch–Murnaghan curve, which gives the calculated pressures within 0.03 GPa, and the phonons' free energy by a parabola, which misses it at 300 K by at most 0.148 meV per atom. Their sum F is least at the equilibrium volume. There B = V·∂²F/∂V², α = (∂s/∂V)/B with s the entropy, and Cp = Cv + T·V·B·α².

| T (K) | Volume (Å³/atom) | B (GPa) | α volume (10⁻⁶/K) | The same to first order | Cp (J/(K mol of atoms)) |
| --- | --- | --- | --- | --- | --- |
| 0 | 12.4332 | 103.4 | 0.0 | 0.0 | 0.000 |
| 50 | 12.4353 | 103.9 | 7.6 | 11.2 | 3.223 |
| 75 | 12.4384 | 104.3 | 11.2 | 15.5 | 5.860 |
| 100 | 12.4425 | 104.8 | 14.5 | 19.3 | 8.229 |
| 125 | 12.4472 | 105.2 | 17.1 | 22.3 | 10.221 |
| 150 | 12.4528 | 105.7 | 19.1 | 24.8 | 11.883 |
| 200 | 12.4658 | 106.6 | 21.8 | 28.2 | 14.465 |
| 250 | 12.4798 | 107.5 | 23.2 | 30.4 | 16.352 |
| 300 | 12.4945 | 108.4 | 23.9 | 31.9 | 17.776 |
| 350 | 12.5097 | 109.4 | 24.2 | 32.9 | 18.884 |
| 400 | 12.5248 | 110.4 | 24.3 | 33.6 | 19.770 |
| 450 | 12.5401 | 111.4 | 24.2 | 34.2 | 20.493 |
| 500 | 12.5550 | 112.4 | 23.9 | 34.6 | 21.092 |
| 600 | 12.5849 | 114.6 | 23.2 | 35.3 | 22.020 |
| 700 | 12.6136 | 116.9 | 22.4 | 35.7 | 22.693 |
| 800 | 12.6413 | 119.3 | 21.5 | 36.0 | 23.194 |
| 900 | 12.6678 | 121.8 | 20.6 | 36.2 | 23.574 |
| 1000 | 12.6936 | 124.4 | 19.7 | 36.4 | 23.866 |

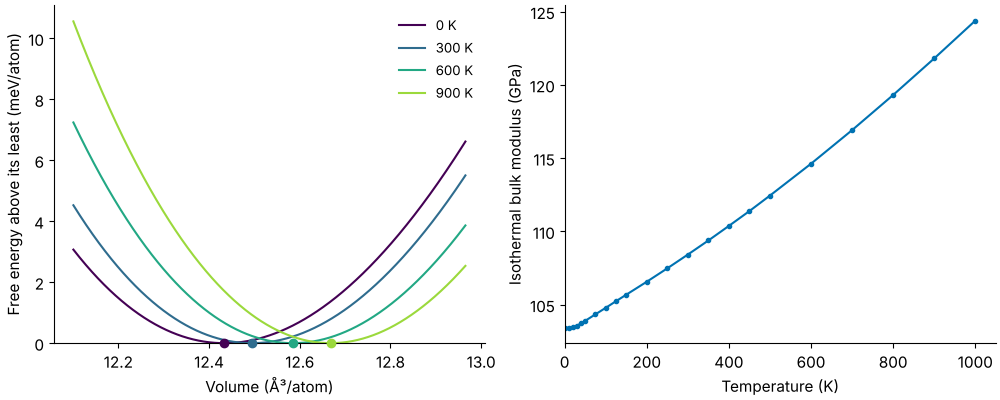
The fitted quasi-harmonic free energy of S3 against volume, each curve measured from its own lowest value, with a dot on each minimum that lies inside the range (left). The bulk modulus is the curvature at the minimum (right).

#### Error bars

The first-order calculation was repeated with a supercell of 1204 atoms, a mesh of 12×6×4 and strains of ±1.0%. Its lowest mode is 0.41 THz. At 300 K the two runs give the following.

| Run | α along a (10⁻⁶/K) | along b | along c | α volume | γ = αBV/Cv | Static B (GPa) | Cp (J/(K mol of atoms)) | Entropy (J/(K mol of atoms)) |
| --- | --- | --- | --- | --- | --- | --- | --- | --- |
| Main | 0.87 | 18.61 | 8.54 | 31.85 | 1.41 | 104.68 | 17.82 | 19.61 |
| Repeated | 1.61 | 14.37 | 10.66 | 30.07 | 1.33 | 104.62 | 17.80 | 19.61 |

The fit over volume was repeated without an outer volume.

| Fit | B (GPa) | α volume (10⁻⁶/K) |
| --- | --- | --- |
| All volumes | 108.42 | 23.94 |
| Without the smallest | 112.07 | 24.58 |
| Without the largest | 107.67 | 24.27 |

| Value | Source | Arithmetic | Change |
| --- | --- | --- | --- |
| Volume expansion, first order (10⁻⁶/K) | supercell, mesh and strain | 30.07 − 31.85 | −1.78 |
| Volume expansion, first order (10⁻⁶/K) | the two theories | 23.94 − 31.85 | −7.91 |
| Volume expansion, quasi-harmonic over volume (10⁻⁶/K) | the two theories | 31.85 − 23.94 | 7.91 |
| Volume expansion, quasi-harmonic over volume (10⁻⁶/K) | the fit's range | 24.58 − 23.94 | 0.64 |
| Grüneisen parameter, αBV/Cv | supercell, mesh and strain | 1.33 − 1.41 | −0.08 |
| Grüneisen parameter, αBV/Cv | the two theories | −7.91 × 0.0443, which is BV/Cv in 10⁶ K | −0.35 |
| Cp (J/(K mol of atoms)) | supercell, mesh and strain | 17.80 − 17.82 | −0.02 |
| Cp (J/(K mol of atoms)) | the expansion's bar | 2 × 8.11/35.33 × 0.25, which is Cp − Cv; 35.33 is the sum of the principal expansions without their signs | 0.11 |
| Vibrational entropy (J/(K mol of atoms)) | supercell, mesh and strain | 19.61 − 19.61 | 0.00 |
| Static bulk modulus (GPa) | supercell, mesh and strain | 104.62 − 104.68 | −0.06 |
| Bulk modulus, quasi-harmonic over volume (GPa) | the fit's range | 112.07 − 108.42 | 3.65 |

A value's bar is the root of the sum of the squares of its changes, and at least one in the last place that is printed.

### The polymorph's values

| At 300 K | Value | Error bar | The bar covers |
| --- | --- | --- | --- |
| Volume expansion, first order (10⁻⁶/K) | 31.9 | ±8.1 | supercell, mesh and strain; the two theories |
| Volume expansion, quasi-harmonic over volume (10⁻⁶/K) | 23.9 | ±7.9 | the two theories; the fit's range |
| Grüneisen parameter, αBV/Cv | 1.41 | ±0.36 | supercell, mesh and strain; the two theories |
| Cp (J/(K mol of atoms)) | 17.82 | ±0.11 | supercell, mesh and strain; the expansion's bar |
| Vibrational entropy (J/(K mol of atoms)) | 19.61 | ±0.01 | supercell, mesh and strain |
| Static bulk modulus (GPa) | 104.7 | ±0.1 | supercell, mesh and strain |
| Bulk modulus, quasi-harmonic over volume (GPa) | 108.4 | ±3.6 | the fit's range |
| Cp (J/(g K)) | 0.573 | ±0.004 | supercell, mesh and strain; the expansion's bar |
| Debye temperature of the hot limit, from the mean square frequency (K) | 1190 | not calculated | nothing |

The linear expansion of S3 at 300 K, to first order and in 10⁻⁶/K, is:

| Run | Along a | Along b | Along c | Least principal value | Middle | Greatest |
| --- | --- | --- | --- | --- | --- | --- |
| Main | 0.9 | 18.6 | 8.5 | −1.7 | 15.0 | 18.6 |
| Repeated with other settings | 1.6 | 14.4 | 10.7 | −0.2 | 14.4 | 15.9 |

As a test, six supercells were drawn from the harmonic phonons' own distribution of displacements, with zero-point motion. This is the rms force that the harmonic constants miss in them, as a share of the whole, at the first of 100, 300 and 600 K where it passes 40%. The test's supercell is smaller than the phonons', and has harmonic constants of its own. A large share need not shift an element's mean frequency much.

| T (K) | All atoms of S3 | C | N | O | Mn | Y |
| --- | --- | --- | --- | --- | --- | --- |
| 300 | 29% | 23% | 27% | 33% | 55% | 24% |
| 600 | 45% | 27% | 33% | 56% | 78% | 30% |

No bar covers anharmonicity beyond the quasi-harmonic level or the functional's error. The potential has no spins, so magnetic order, its heat capacity and its coupling to the lattice are left out. In S3 45% of the rms force at 600 K isn't harmonic, so its values at that temperature and above are rough. For Mn in S3 55% of the rms force isn't harmonic at 300 K, so that element's motion is rough from there. No separate long-range electric term is added to the phonons, so the splitting of longitudinal from transverse optical modes is missing at Γ and rough near it. Values above room temperature assume that the phase survives.

The quasi-harmonic bulk modulus rises on warming here, which is suspect. The scan over volume keeps the shape of least static energy at each volume, and not that of least free energy. In another structure, where that was tested by freeing all six strains, it had left the expansion above 300 K too low. So the quasi-harmonic values are rough, most of all when hot.

## Thermal conductivity of the lattice of polymorph S3

The phonons here are calculated in the learned interatomic potential that was used for the structure search.

Phonons carry heat in two ways. Each mode travels as a particle until it is scattered, which gives κ = Σ c·v·v·τ/V from its heat capacity c, group velocity v and lifetime τ. Where branches lie closer together than their widths, heat also passes between them like a wave. That second part, the coherence, comes from the terms of the Green–Kubo formula that join two different branches at one wave vector, each weighted by a Lorentzian of their difference in frequency with the sum of their widths. It is negligible in simple crystals, but its share grows with temperature, and it can dominate in large or soft cells. Both need the modes' widths, and so the cubic part of the energy.

### Polymorph S3

The structure (28 atoms in the primitive cell) is at rest in the potential, and its harmonic constants come from a supercell of 2660 atoms.

#### How anharmonic it is

Six supercells were drawn at each temperature from the harmonic phonons' own distribution of displacements, with zero-point motion and without modes under 0.3 THz. The measure is the rms of the force that the harmonic constants miss, over the rms of the whole force. The test's supercell is smaller than the phonons', and has harmonic constants of its own. Perturbation theory is taken here to be rough where that passes 0.4.

| T (K) | All atoms | C | N | O | Mn | Y |
| --- | --- | --- | --- | --- | --- | --- |
| 100 | 0.214 | 0.201 | 0.218 | 0.225 | 0.297 | 0.200 |
| 300 | 0.286 | 0.227 | 0.267 | 0.327 | 0.549 | 0.237 |
| 600 | 0.454 | 0.274 | 0.331 | 0.556 | 0.782 | 0.301 |

#### Third-order force constants

Each atom of the primitive cell was moved by ±0.03 Å along each axis, together with each atom within 5.13 Å of it, in a supercell of 168 atoms. That took 45,504 supercells. From the force F on a third atom, Φ = −[F(+,+) − F(+,−) − F(−,+) + F(−,−)]/(4h²), where h is the step. The constants were kept for the 27,616 ordered sets of three atoms, the first in the primitive cell, that all lie within that range of one another. They should not depend on the order of the three, and averaging over the orders changed them by 0.26%. They should also sum to zero over any one atom, since moving the whole crystal costs nothing. The cut-off breaks that rule slightly, and restoring it changed them by 0.45%.

#### Widths

A mode decays into two others, or merges with one, at a rate given by the golden rule, and its width is that rate over 2π. The sum runs over a mesh of 198 wave vectors, of which 60 are distinct, with tetrahedra for the conservation of energy. Natural isotopes add a width that doesn't depend on temperature. Widths here are full widths in THz, and a lifetime is τ = 1/(2π × width). These are the optical modes at Γ. The rule fails for a mode that is wider than its frequency, and overstates the isotopes' width in a flat branch. No separate long-range electric term is added to the phonons, so the splitting of longitudinal from transverse optical modes is missing at Γ and rough near it.

| Mode | THz | Width at 100 K | 300 K | 600 K | From isotopes | Lifetime at 300 K (ps) |
| --- | --- | --- | --- | --- | --- | --- |
| 4 | 0.92 | 0.1400 | 0.4953 | overdamped | 0.0000 | 0.321 |
| 5 | 1.41 | 0.1418 | 0.4846 | 0.9846 | 0.0000 | 0.328 |
| 6 | 1.87 | 0.1191 | 0.4200 | 0.8568 | 0.0000 | 0.379 |
| 7 | 2.51 | 0.1500 | 0.4937 | 1.0007 | 0.0000 | 0.322 |
| 8 | 2.65 | 0.1359 | 0.4555 | 0.9235 | 0.0000 | 0.349 |
| 9 | 2.67 | 0.1375 | 0.4598 | 0.9327 | 0.0000 | 0.346 |
| 10 | 3.03 | 0.0522 | 0.1781 | 0.3624 | 0.0000 | 0.893 |
| 11 | 3.07 | 0.5451 | 1.6788 | overdamped | 0.0001 | 0.0948 |
| 12 | 3.17 | 0.2162 | 0.6787 | 1.3662 | 0.0001 | 0.234 |
| 13 | 3.59 | 0.0948 | 0.3149 | 0.6401 | 0.0000 | 0.505 |
| 14 | 3.63 | 0.0708 | 0.2590 | 0.5328 | 0.0000 | 0.614 |
| 15 | 3.90 | 0.0594 | 0.2229 | 0.4602 | 0.0000 | 0.714 |
| 16 | 4.03 | 0.0266 | 0.1055 | 0.2202 | 0.0001 | 1.51 |
| 17 | 4.06 | 0.1428 | 0.4704 | 0.9551 | 0.0001 | 0.338 |
| 18 | 4.55 | 0.0834 | 0.2773 | 0.5648 | 0.0001 | 0.574 |
| 19 | 4.62 | 0.0736 | 0.2587 | 0.5306 | 0.0001 | 0.615 |
| 20 | 4.66 | 0.1612 | 0.5136 | 1.0395 | 0.0000 | 0.310 |
| 21 | 5.00 | 0.1014 | 0.3306 | 0.6716 | 0.0000 | 0.481 |
| 22 | 5.11 | 0.0505 | 0.1699 | 0.3467 | 0.0000 | 0.937 |
| 23 | 5.19 | 0.0553 | 0.2038 | 0.4221 | 0.0000 | 0.781 |
| 24 | 5.61 | 0.0757 | 0.2501 | 0.5097 | 0.0002 | 0.636 |
| 25 | 5.71 | 0.2036 | 0.6168 | 1.2410 | 0.0002 | 0.258 |
| 26 | 5.96 | 0.2423 | 0.7253 | 1.4569 | 0.0004 | 0.219 |
| 27 | 6.05 | 0.3844 | 1.0858 | 2.1637 | 0.0005 | 0.147 |
| 28 | 6.19 | 0.1096 | 0.3828 | 0.7852 | 0.0000 | 0.416 |
| 29 | 6.54 | 0.0632 | 0.2138 | 0.4375 | 0.0003 | 0.743 |
| 30 | 6.65 | 0.1460 | 0.4360 | 0.8781 | 0.0001 | 0.365 |
| 31 | 6.73 | 0.1244 | 0.3712 | 0.7459 | 0.0004 | 0.428 |
| 32 | 6.96 | 0.1576 | 0.4817 | 0.9701 | 0.0001 | 0.330 |
| 33 | 7.01 | 0.0826 | 0.2506 | 0.5064 | 0.0006 | 0.634 |
| 34 | 7.49 | 0.0606 | 0.1958 | 0.4010 | 0.0001 | 0.812 |
| 35 | 7.56 | 0.1151 | 0.3572 | 0.7234 | 0.0003 | 0.445 |
| 36 | 7.76 | 0.3536 | 1.0914 | 2.2053 | 0.0002 | 0.146 |
| 37 | 7.93 | 0.1792 | 0.5025 | 1.0031 | 0.0006 | 0.316 |
| 38 | 8.06 | 0.1108 | 0.3195 | 0.6407 | 0.0006 | 0.497 |
| 39 | 8.40 | 0.1547 | 0.4363 | 0.8741 | 0.0003 | 0.365 |
| 40 | 8.50 | 0.1429 | 0.3945 | 0.7870 | 0.0003 | 0.403 |
| 41 | 8.58 | 0.2276 | 0.6112 | 1.2148 | 0.0011 | 0.260 |
| 42 | 8.69 | 0.1830 | 0.5105 | 1.0212 | 0.0006 | 0.311 |
| 43 | 8.95 | 0.3864 | 1.0123 | 2.0037 | 0.0009 | 0.157 |
| 44 | 8.97 | 0.0846 | 0.2314 | 0.4620 | 0.0003 | 0.687 |
| 45 | 9.07 | 0.0829 | 0.2260 | 0.4527 | 0.0007 | 0.702 |
| 46 | 9.23 | 0.1688 | 0.4425 | 0.8789 | 0.0001 | 0.360 |
| 47 | 9.74 | 0.1211 | 0.3390 | 0.6847 | 0.0013 | 0.468 |
| 48 | 10.52 | 0.1064 | 0.2685 | 0.5345 | 0.0008 | 0.591 |
| 49 | 10.63 | 0.1667 | 0.4186 | 0.8265 | 0.0013 | 0.379 |
| 50 | 11.82 | 0.1519 | 0.3555 | 0.6941 | 0.0011 | 0.446 |
| 51 | 11.91 | 0.1726 | 0.4161 | 0.8307 | 0.0011 | 0.382 |
| 52 | 13.12 | 0.1086 | 0.2661 | 0.5258 | 0.0041 | 0.589 |
| 53 | 13.12 | 0.2179 | 0.4646 | 0.8903 | 0.0008 | 0.342 |
| 54 | 13.28 | 0.1031 | 0.2483 | 0.4880 | 0.0023 | 0.635 |
| 55 | 13.55 | 0.1043 | 0.2832 | 0.5671 | 0.0011 | 0.560 |
| 56 | 13.57 | 0.0981 | 0.2681 | 0.5365 | 0.0011 | 0.591 |
| 57 | 15.07 | 0.2370 | 0.5237 | 1.0067 | 0.0019 | 0.303 |
| 58 | 15.85 | 0.1257 | 0.2985 | 0.5816 | 0.0008 | 0.532 |
| 59 | 15.89 | 0.0858 | 0.2091 | 0.4096 | 0.0017 | 0.755 |
| 60 | 16.24 | 0.1338 | 0.2782 | 0.5290 | 0.0028 | 0.567 |
| 61 | 16.30 | 0.1453 | 0.3558 | 0.6970 | 0.0021 | 0.445 |
| 62 | 16.32 | 0.1701 | 0.3605 | 0.6874 | 0.0009 | 0.440 |
| 63 | 17.70 | 0.1504 | 0.2970 | 0.5556 | 0.0019 | 0.532 |
| 64 | 17.72 | 0.1674 | 0.3180 | 0.5905 | 0.0042 | 0.494 |
| 65 | 19.62 | 0.0472 | 0.0770 | 0.1383 | 0.0020 | 2.02 |
| 66 | 19.88 | 0.0063 | 0.0146 | 0.0384 | 0.0351 | 3.20 |
| 67 | 20.34 | 0.1118 | 0.1678 | 0.2970 | 0.0939 | 0.608 |
| 68 | 20.75 | 0.1950 | 0.2913 | 0.5096 | 0.0141 | 0.521 |
| 69 | 20.92 | 0.0164 | 0.0317 | 0.0610 | 0.2576 | 0.550 |
| 70 | 20.92 | 0.0129 | 0.0259 | 0.0504 | 0.3947 | 0.378 |
| 71 | 21.63 | 0.0166 | 0.0345 | 0.0711 | 0.0000 | 4.62 |
| 72 | 21.64 | 0.0205 | 0.0400 | 0.0800 | 0.4637 | 0.316 |
| 73 | 25.68 | 0.0149 | 0.0289 | 0.0543 | 0.0189 | 3.32 |
| 74 | 25.69 | 0.0155 | 0.0298 | 0.0560 | 0.1579 | 0.848 |
| 75 | 33.21 | 0.0095 | 0.0182 | 0.0387 | 0.2806 | 0.533 |
| 76 | 33.22 | 0.0113 | 0.0205 | 0.0419 | 0.2655 | 0.557 |
| 77 | 39.58 | 0.0257 | 0.0290 | 0.0421 | 0.3069 | 0.474 |
| 78 | 40.43 | 0.1118 | 0.1220 | 0.1698 | 0.3426 | 0.343 |
| 79 | 43.13 | 0.1233 | 0.4260 | 0.8851 | 0.0798 | 0.315 |
| 80 | 43.28 | 0.6901 | 0.9677 | 1.5468 | 0.0876 | 0.151 |
| 81 | 44.00 | 0.3188 | 0.7296 | 1.3673 | 0.0000 | 0.218 |
| 82 | 45.07 | 0.0855 | 0.1918 | 0.3569 | 0.0000 | 0.830 |
| 83 | 62.20 | 0.0010 | 0.0028 | 0.0057 | 0.0878 | 1.76 |
| 84 | 63.59 | 0.0017 | 0.0046 | 0.0089 | 0.0886 | 1.71 |

Over the whole mesh at 300 K, with the branches numbered by frequency and the means weighted by heat capacity:

| Branch | Mean THz | Heat capacity (kJ/(m³ K)) | Mean speed (km/s) | Mean width (THz) | Particle conductivity (mW/(m K)) |
| --- | --- | --- | --- | --- | --- |
| 1 | 1.30 | 39.6 | 1.014 | 0.5054 | 23.8 |
| 2 | 1.52 | 39.5 | 1.054 | 0.4683 | 30.1 |
| 3 | 1.78 | 39.5 | 0.923 | 0.4269 | 13.7 |
| 4 | 2.07 | 39.6 | 1.169 | 0.3343 | 26.3 |
| 5 | 2.45 | 39.4 | 1.387 | 0.4805 | 46.2 |
| 6 | 2.73 | 39.3 | 1.173 | 0.5169 | 24.8 |
| 7 | 2.93 | 39.2 | 1.087 | 0.5855 | 13.1 |
| 8 | 3.11 | 39.1 | 0.967 | 0.5576 | 5.8 |
| 9 | 3.28 | 39.0 | 0.895 | 0.6340 | 3.7 |
| 10 | 3.46 | 38.9 | 0.935 | 0.6125 | 4.1 |
| 11 | 3.66 | 38.8 | 0.958 | 0.4928 | 5.4 |
| 12 | 3.83 | 38.7 | 1.047 | 0.4180 | 9.7 |
| 13 | 4.00 | 38.6 | 0.949 | 0.4417 | 8.5 |
| 14 | 4.14 | 38.5 | 0.816 | 0.4896 | 4.7 |
| 15 | 4.31 | 38.4 | 0.925 | 0.4359 | 6.8 |
| 16 | 4.48 | 38.3 | 0.853 | 0.3859 | 6.6 |
| 17 | 4.63 | 38.1 | 0.632 | 0.4203 | 3.1 |
| 18 | 4.79 | 38.0 | 0.817 | 0.4202 | 4.3 |
| 19 | 4.97 | 37.9 | 0.778 | 0.3747 | 5.1 |
| 20 | 5.13 | 37.8 | 0.733 | 0.3179 | 5.6 |
| 21 | 5.29 | 37.6 | 0.681 | 0.3119 | 4.3 |
| 22 | 5.45 | 37.5 | 0.639 | 0.3501 | 3.0 |
| 23 | 5.62 | 37.3 | 0.711 | 0.4068 | 3.1 |
| 24 | 5.84 | 37.2 | 0.561 | 0.5393 | 1.9 |
| 25 | 5.99 | 37.0 | 0.613 | 0.5832 | 2.0 |
| 26 | 6.13 | 36.9 | 0.542 | 0.6965 | 1.2 |
| 27 | 6.27 | 36.7 | 0.646 | 0.6174 | 1.9 |
| 28 | 6.49 | 36.5 | 0.599 | 0.4395 | 2.1 |
| 29 | 6.67 | 36.4 | 0.445 | 0.3619 | 1.3 |
| 30 | 6.89 | 36.1 | 0.599 | 0.3561 | 2.3 |
| 31 | 7.04 | 36.0 | 0.613 | 0.3487 | 2.7 |
| 32 | 7.20 | 35.8 | 0.607 | 0.3618 | 2.5 |
| 33 | 7.34 | 35.6 | 0.645 | 0.3662 | 2.9 |
| 34 | 7.55 | 35.4 | 0.858 | 0.3933 | 5.9 |
| 35 | 7.74 | 35.2 | 0.670 | 0.3866 | 3.2 |
| 36 | 7.88 | 35.0 | 0.634 | 0.3962 | 3.2 |
| 37 | 8.07 | 34.8 | 0.434 | 0.4539 | 1.0 |
| 38 | 8.18 | 34.7 | 0.617 | 0.4042 | 2.4 |
| 39 | 8.32 | 34.5 | 0.644 | 0.4086 | 2.7 |
| 40 | 8.49 | 34.3 | 0.622 | 0.4326 | 2.2 |
| 41 | 8.64 | 34.1 | 0.540 | 0.4452 | 1.9 |
| 42 | 8.78 | 34.0 | 0.523 | 0.4628 | 1.6 |
| 43 | 8.96 | 33.7 | 0.443 | 0.5207 | 1.2 |
| 44 | 9.15 | 33.5 | 0.446 | 0.3849 | 1.3 |
| 45 | 9.32 | 33.3 | 0.677 | 0.4398 | 2.6 |
| 46 | 9.63 | 32.9 | 0.968 | 0.4972 | 4.9 |
| 47 | 10.02 | 32.4 | 0.815 | 0.3887 | 4.6 |
| 48 | 10.28 | 32.0 | 0.735 | 0.4331 | 2.8 |
| 49 | 10.77 | 31.4 | 0.616 | 0.4515 | 2.3 |
| 50 | 11.21 | 30.7 | 0.880 | 0.5066 | 4.0 |
| 51 | 11.82 | 29.9 | 0.964 | 0.3421 | 5.4 |
| 52 | 12.25 | 29.3 | 0.749 | 0.4451 | 4.0 |
| 53 | 12.79 | 28.5 | 0.823 | 0.3041 | 3.9 |
| 54 | 12.99 | 28.2 | 0.812 | 0.2973 | 4.1 |
| 55 | 13.37 | 27.6 | 1.319 | 0.3034 | 11.2 |
| 56 | 13.74 | 27.1 | 1.194 | 0.3380 | 10.3 |
| 57 | 14.77 | 25.6 | 1.093 | 0.3627 | 5.6 |
| 58 | 15.10 | 25.1 | 1.144 | 0.3409 | 7.6 |
| 59 | 15.81 | 24.0 | 1.036 | 0.2675 | 6.2 |
| 60 | 16.06 | 23.7 | 1.124 | 0.2884 | 7.4 |
| 61 | 17.25 | 21.9 | 1.241 | 0.3146 | 7.0 |
| 62 | 17.53 | 21.5 | 1.334 | 0.2889 | 10.5 |
| 63 | 18.10 | 20.7 | 0.482 | 0.3125 | 1.1 |
| 64 | 18.29 | 20.5 | 0.538 | 0.2982 | 2.3 |
| 65 | 19.92 | 18.2 | 0.370 | 0.1542 | 1.7 |
| 66 | 20.14 | 17.9 | 0.310 | 0.2232 | 3.2 |
| 67 | 20.35 | 17.7 | 0.205 | 0.1580 | 0.4 |
| 68 | 20.57 | 17.4 | 0.241 | 0.2309 | 0.3 |
| 69 | 20.92 | 16.9 | 0.031 | 0.2877 | 0.0 |
| 70 | 20.94 | 16.9 | 0.022 | 0.3907 | 0.0 |
| 71 | 21.64 | 16.0 | 0.027 | 0.3758 | 0.0 |
| 72 | 21.65 | 16.0 | 0.028 | 0.3536 | 0.0 |
| 73 | 25.83 | 11.3 | 0.187 | 0.2917 | 0.2 |
| 74 | 25.85 | 11.3 | 0.183 | 0.2978 | 0.2 |
| 75 | 33.19 | 5.6 | 0.045 | 0.4105 | 0.0 |
| 76 | 33.19 | 5.6 | 0.041 | 0.3911 | 0.0 |
| 77 | 39.55 | 2.9 | 0.057 | 0.3904 | 0.0 |
| 78 | 40.41 | 2.6 | 0.045 | 0.8892 | 0.0 |
| 79 | 42.84 | 2.0 | 0.940 | 0.5674 | 0.2 |
| 80 | 42.92 | 2.0 | 1.043 | 0.5833 | 0.3 |
| 81 | 44.23 | 1.7 | 0.580 | 1.0400 | 0.1 |
| 82 | 44.50 | 1.6 | 0.686 | 0.7396 | 0.1 |
| 83 | 61.56 | 0.2 | 1.761 | 0.2537 | 0.5 |
| 84 | 63.12 | 0.2 | 1.952 | 0.3230 | 0.5 |

The heat capacity comes to 2.36 MJ/(m³ K), and the last column to 0.425 W/(m K). The mean mode moves at 0.76 km/s and has a width of 0.42 THz, against a mean spacing between branches of 65.13/84 = 0.78 THz. Weighted by the particle conductivity, the median speed is 1.86 km/s, the median lifetime 0.56 ps and the median mean free path 1.0 nm.

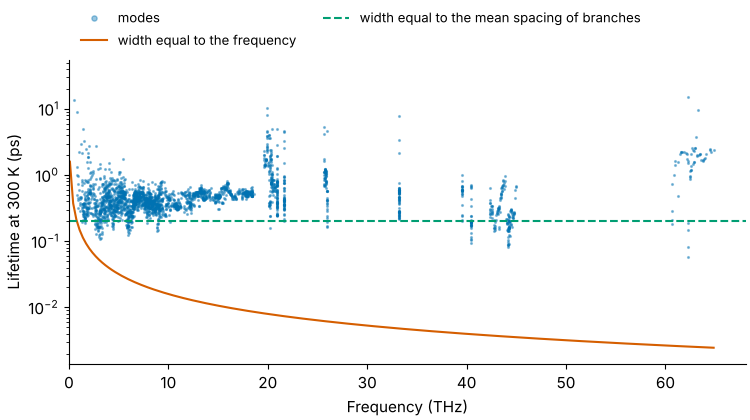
The lifetimes at 300 K of 2,500 modes of S3, picked at random from the mesh's distinct wave vectors. Modes below the dashed line overlap their neighbours, as do some above it where branches crowd. Below the solid line a mode would hardly oscillate, and none of those drawn lies there.

#### The conductivity

Conductivities are in W/(m K). x, y and z are the Cartesian axes in which the conventional cell's unit vectors are a = (0.000, −1.000, 0.000), b = (1.000, 0.000, 0.000), c = (0.000, 0.261, 0.965).

| T (K) | xx | yy | zz | yz | xz | xy | Mean as particles | Mean between branches | Mean in total | Width ÷ frequency, capped at 100%, mean by heat capacity |
| --- | --- | --- | --- | --- | --- | --- | --- | --- | --- | --- |
| 50 | 1.352 | 2.581 | 1.486 | −0.179 | 0.000 | 0.000 | 1.729 | 0.077 | 1.807 | 2.2% |
| 100 | 1.061 | 1.463 | 1.007 | −0.039 | 0.000 | 0.000 | 0.911 | 0.267 | 1.177 | 3.8% |
| 150 | 1.028 | 1.271 | 0.936 | 0.000 | 0.000 | 0.000 | 0.677 | 0.402 | 1.078 | 5.0% |
| 200 | 1.028 | 1.200 | 0.913 | 0.015 | 0.000 | 0.000 | 0.560 | 0.487 | 1.047 | 6.1% |
| 300 | 1.003 | 1.124 | 0.887 | 0.023 | 0.000 | 0.000 | 0.425 | 0.580 | 1.005 | 8.2% |
| 400 | 0.971 | 1.080 | 0.867 | 0.022 | 0.000 | 0.000 | 0.347 | 0.626 | 0.973 | 10.3% |
| 500 | 0.954 | 1.056 | 0.852 | 0.019 | 0.000 | 0.000 | 0.303 | 0.651 | 0.954 | 12.3% |
| 600 | 0.952 | 1.044 | 0.840 | 0.015 | 0.000 | 0.000 | 0.279 | 0.667 | 0.945 | 14.2% |
| 750 | 0.961 | 1.037 | 0.827 | 0.009 | 0.000 | 0.000 | 0.261 | 0.681 | 0.942 | 17.1% |
| 900 | 0.971 | 1.035 | 0.818 | 0.003 | 0.000 | 0.000 | 0.252 | 0.690 | 0.941 | 19.8% |

At 300 K the principal values are 0.884, 1.00 and 1.13, and the terms between branches give 58% of the mean. From 300 to 600 K the mean goes as T to the power −0.09, where particles with a classical heat capacity would give −1. The value at 50 K hangs on few modes, and is the least sure.

With the heat capacity C, the mean conductivity gives the diffusivity κ/C, which sets how fast a change of temperature spreads, and the effusivity √(κC), which sets how much heat a surface takes up.

| T (K) | κ (W/(m K)) | C (MJ/(m³ K)) | Diffusivity (mm²/s) | Effusivity (W √s/(m² K)) |
| --- | --- | --- | --- | --- |
| 100 | 1.18 | 1.09 | 1.08 | 1130 |
| 300 | 1.00 | 2.36 | 0.425 | 1540 |
| 600 | 0.945 | 2.92 | 0.324 | 1660 |

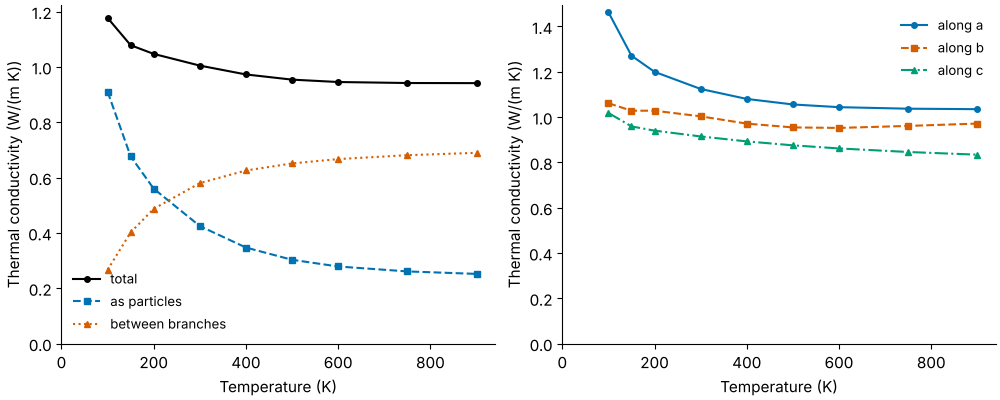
The lattice's thermal conductivity of S3, from the first run (on a mesh, with Lorentzian lines), as the mean over directions with its two parts (left), and in total along the conventional cell's axes (right).

#### Which phonons carry it

| Frequency (THz) | Particle conductivity at 300 K (mW/(m K)) |
| --- | --- |
| 0.00 to 3.26 | 187.1 |
| 3.26 to 6.52 | 83.4 |
| 6.52 to 9.78 | 46.1 |
| 9.78 to 13.05 | 29.4 |
| 13.05 to 16.31 | 45.4 |
| 16.31 to 19.57 | 25.6 |
| 19.57 to 22.83 | 5.6 |
| 22.83 to 26.09 | 0.4 |
| 26.09 to 29.35 | 0.0 |
| 29.35 to 32.62 | 0.0 |
| 32.62 to 35.88 | 0.0 |
| 35.88 to 39.14 | 0.0 |
| 39.14 to 42.40 | 0.0 |
| 42.40 to 45.66 | 0.6 |
| 45.66 to 48.92 | 0.0 |
| 48.92 to 52.18 | 0.0 |
| 52.18 to 55.45 | 0.0 |
| 55.45 to 58.71 | 0.0 |
| 58.71 to 61.97 | 0.3 |
| 61.97 to 65.23 | 0.8 |

| Mean free path up to (nm) | Share of the particle conductivity |
| --- | --- |
| 0.12 | 0.7% |
| 0.24 | 5.4% |
| 0.48 | 22.3% |
| 0.96 | 47.2% |
| 1.9 | 66.7% |
| 3.9 | 75.1% |
| 7.7 | 83.3% |
| 15 | 89.6% |
| 31 | 96.5% |

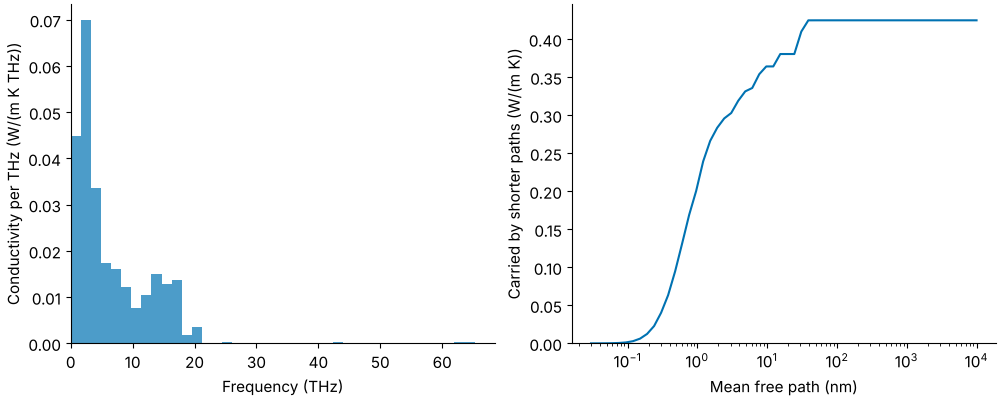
Which phonons of S3 carry the particle part of the conductivity at 300 K, by frequency (left) and accumulated over mean free path (right). Half of it comes from under 3.9 THz, and half from paths shorter than 1.0 nm.

Walls a distance L apart add a rate of about v/L to each mode. This is the mean conductivity with them, taking the terms between branches as unchanged, beside that of an isotopically pure crystal.

| T (K) | Large crystal | L = 10 nm | L = 30 nm | L = 100 nm | L = 1,000 nm | No isotopes |
| --- | --- | --- | --- | --- | --- | --- |
| 100 | 1.18 | 0.741 | 0.889 | 1.02 | 1.15 | 1.18 |
| 300 | 1.00 | 0.918 | 0.960 | 0.987 | 1.00 | 1.03 |
| 600 | 0.945 | 0.904 | 0.927 | 0.939 | 0.945 | unbounded in this theory |

#### Convergence

At 300 K, as means over directions in W/(m K):

| Run | Wave vectors | Range of the constants (Å) | As particles | Between branches | Total |
| --- | --- | --- | --- | --- | --- |
| Main | 198 | 5.13 | 0.425 | 0.580 | 1.005 |
| Coarser mesh | 72 | 5.13 | 0.316 | 0.611 | 0.927 |
| Coarser mesh and shorter range | 72 | 4.21 | 0.309 | 0.611 | 0.920 |

The runs' differences give an error bar on the mean at 300 K. Where the finer mesh gives more, what a mesh misses is taken to go as its spacing.

| Source | Arithmetic | Change (W/(m K)) |
| --- | --- | --- |
| Mesh, carried on to an endless one | (1.005 − 0.927)/(∛(198/72) − 1) | 0.195 |
| Range of the constants | 0.920 − 0.927 | −0.007 |

The root of the sum of their squares is 0.195 W/(m K).

A finite mesh misses the longest sound waves, and relaxation times treat collisions that keep the crystal momentum as if they resisted the flow. Both tend to make the value too low, and leaving out four-phonon scattering and defects makes it too high.

### The polymorph's values

At 300 K the mean is 1.00 ± 0.20 W/(m K). That bar is the mean's alone, and covers the mesh and the range of the third-order constants, but those constants weren't tested against DFT for S3. It doesn't cover the harmonic supercell's size, four-phonon scattering, the shift of frequencies with temperature or defects, which may matter more.

At 300 K S3 conducts 1.12, 1.00 and 0.915 W/(m K) along its conventional axes a, b and c. Half of its particle part comes from mean free paths under 1.0 nm, and grains of 30 nm would bring the mean down to 0.960 W/(m K).

In S3 the modes' widths at 300 K average 8% of their frequencies, counting none as over 100%, and modes wider than their frequency hold 0.0% of the heat capacity. The theory takes the widths to be small, so the value is far rougher than its bar. The potential has no spins, so magnetic order, its heat capacity and its coupling to the lattice are left out. In S3 45% of the rms force at 600 K isn't harmonic, so its values at that temperature and above are rough. For Mn in S3 55% of the rms force isn't harmonic at 300 K, so that element's motion is rough from there. No separate long-range electric term is added to the phonons, so the splitting of longitudinal from transverse optical modes is missing at Γ and rough near it. The values are for a perfect crystal, and assume that the phase survives at each temperature.



## Inelastic neutron scattering of polymorph S3

The phonons here are calculated in the learned interatomic potential that was used for the structure search.

A neutron that creates a phonon loses that phonon's energy, so the scattering at each momentum transfer Q maps the spectrum. For one mode of angular frequency ω and eigenvector e, the strength is |Σ b·exp(−Q·U·Q/2)·(Q·e)/√m|²·(n + 1)·ħ/(2ω). Σ runs over the primitive cell's N atoms, b is the natural element's coherent scattering length in pymatgen's table, U the atom's mean square displacement, m its mass and n the mode's occupation. The dynamical matrix is taken at Q with the atoms' positions in its phases, so e already holds the phase factor through which the atoms interfere. S(Q, E) is the sum of the strengths in an energy bin, averaged over the directions of Q, and divided by N and by the bin's width. Modes under 0.1 THz are left out.

### Polymorph S3

The phonons are the learned potential's, from a supercell of 2660 atoms. In each of 40 shells of Q, 0.25 1/Å thick, 100 vectors were drawn at random. The table gives S(Q, E) in thousandths of fm² per meV and atom, averaged over ranges of Q in 1/Å. Empty rows are skipped. Below the optical modes the scattering comes from few of the vectors, and is the least sure. Warming fills the low modes, but its thermal factor also weakens every one-phonon line, so the warm spectrum can lie under the cold one at high energies.

| Energy (meV) | 20 K, Q 0 to 2 | 20 K, Q 2 to 4 | 20 K, Q 4 to 6 | 20 K, Q 6 to 8 | 20 K, Q 8 to 10 | 300 K, Q 2 to 10 |
| --- | --- | --- | --- | --- | --- | --- |
| 0.0 to 2.6 | 0.3 | 5.9 | 14.0 | 15.2 | 15.9 | 95.6 |
| 2.6 to 5.2 | 1.7 | 12.0 | 22.4 | 46.8 | 62.7 | 142.5 |
| 5.2 to 7.8 | 2.8 | 23.8 | 59.7 | 111.3 | 158.0 | 247.6 |
| 7.8 to 10.4 | 2.0 | 16.7 | 41.8 | 80.7 | 114.6 | 147.2 |
| 10.4 to 13.0 | 4.3 | 28.1 | 72.1 | 142.1 | 187.5 | 191.8 |
| 13.0 to 15.6 | 4.3 | 29.3 | 75.2 | 137.5 | 202.4 | 174.6 |
| 15.6 to 18.2 | 3.9 | 28.7 | 70.8 | 133.1 | 182.1 | 145.8 |
| 18.2 to 20.7 | 3.5 | 24.4 | 58.8 | 119.9 | 161.5 | 119.8 |
| 20.7 to 23.3 | 3.4 | 22.7 | 55.2 | 101.6 | 140.8 | 96.7 |
| 23.3 to 25.9 | 3.5 | 22.5 | 54.9 | 104.2 | 135.2 | 86.9 |
| 25.9 to 28.5 | 5.4 | 27.3 | 68.9 | 126.8 | 172.2 | 108.8 |
| 28.5 to 31.1 | 5.2 | 25.7 | 62.6 | 123.8 | 166.4 | 103.1 |
| 31.1 to 33.7 | 4.0 | 25.8 | 73.1 | 133.1 | 178.1 | 105.2 |
| 33.7 to 36.3 | 4.1 | 21.8 | 68.2 | 122.1 | 155.2 | 91.4 |
| 36.3 to 38.9 | 4.2 | 24.2 | 63.0 | 115.5 | 160.7 | 89.6 |
| 38.9 to 41.5 | 2.0 | 11.5 | 32.6 | 55.4 | 81.8 | 43.4 |
| 41.5 to 44.1 | 1.5 | 10.1 | 24.5 | 44.7 | 63.6 | 33.4 |
| 44.1 to 46.7 | 1.4 | 8.4 | 22.0 | 42.5 | 58.1 | 30.1 |
| 46.7 to 49.3 | 0.9 | 5.7 | 13.6 | 28.2 | 39.4 | 19.8 |
| 49.3 to 51.9 | 1.3 | 9.0 | 25.4 | 43.6 | 62.9 | 32.1 |
| 51.9 to 54.5 | 1.0 | 5.2 | 15.0 | 26.8 | 39.3 | 20.1 |
| 54.5 to 57.1 | 0.9 | 4.5 | 15.1 | 22.6 | 36.6 | 18.1 |
| 57.1 to 59.7 | 0.4 | 2.0 | 5.2 | 9.8 | 12.9 | 6.8 |
| 59.7 to 62.2 | 0.7 | 3.9 | 11.4 | 20.4 | 27.8 | 14.2 |
| 62.2 to 64.8 | 0.5 | 2.8 | 8.7 | 13.8 | 20.5 | 10.1 |
| 64.8 to 67.4 | 0.6 | 3.2 | 8.5 | 15.5 | 22.5 | 11.0 |
| 67.4 to 70.0 | 0.4 | 1.8 | 4.3 | 8.2 | 12.6 | 5.9 |
| 70.0 to 72.6 | 0.3 | 1.7 | 4.3 | 8.1 | 11.2 | 5.6 |
| 72.6 to 75.2 | 0.9 | 3.8 | 9.4 | 17.5 | 26.1 | 12.4 |
| 75.2 to 77.8 | 0.7 | 2.7 | 7.8 | 14.7 | 20.3 | 9.9 |
| 80.4 to 83.0 | 0.1 | 3.6 | 13.5 | 20.7 | 34.5 | 14.4 |
| 83.0 to 85.6 | 0.3 | 11.1 | 37.5 | 59.6 | 94.6 | 41.4 |
| 85.6 to 88.2 | 0.6 | 2.9 | 15.0 | 23.2 | 30.9 | 12.3 |
| 88.2 to 90.8 | 0.6 | 2.6 | 12.2 | 19.6 | 25.4 | 10.0 |
| 103.7 to 106.3 | 0.0 | 0.7 | 2.2 | 3.4 | 5.7 | 2.0 |
| 106.3 to 108.9 | 0.2 | 4.0 | 12.8 | 20.2 | 29.5 | 11.5 |
| 134.9 to 137.5 | 0.8 | 2.0 | 7.6 | 12.2 | 16.5 | 6.3 |
| 163.4 to 166.0 | 0.8 | 2.9 | 8.6 | 16.6 | 24.5 | 10.7 |
| 166.0 to 168.6 | 0.8 | 2.8 | 8.9 | 15.0 | 22.1 | 9.9 |
| 173.8 to 176.4 | 0.1 | 1.9 | 2.8 | 5.1 | 10.3 | 3.7 |
| 176.4 to 179.0 | 0.1 | 2.1 | 2.5 | 5.7 | 10.7 | 3.9 |
| 179.0 to 181.6 | 0.1 | 1.1 | 1.4 | 3.3 | 5.7 | 2.1 |
| 181.6 to 184.2 | 0.2 | 3.6 | 5.0 | 10.5 | 18.5 | 6.4 |
| 184.2 to 186.7 | 0.1 | 1.2 | 1.4 | 3.3 | 6.1 | 2.0 |
| 249.0 to 251.6 | 0.0 | 0.7 | 0.9 | 1.1 | 3.4 | 1.3 |
| 251.6 to 254.2 | 0.0 | 0.7 | 0.8 | 1.4 | 4.1 | 1.4 |
| 254.2 to 256.8 | 0.0 | 0.6 | 0.6 | 1.1 | 2.5 | 1.0 |
| 256.8 to 259.4 | 0.1 | 1.6 | 2.3 | 2.6 | 8.5 | 3.1 |
| 259.4 to 262.0 | 0.0 | 0.9 | 0.9 | 2.1 | 4.7 | 1.8 |
| 262.0 to 264.6 | 0.0 | 0.6 | 0.7 | 1.1 | 3.3 | 1.2 |
| 264.6 to 267.1 | 0.0 | 0.3 | 0.3 | 0.7 | 1.2 | 0.5 |
| 267.1 to 269.7 | 0.0 | 0.2 | 0.2 | 0.5 | 1.1 | 0.4 |

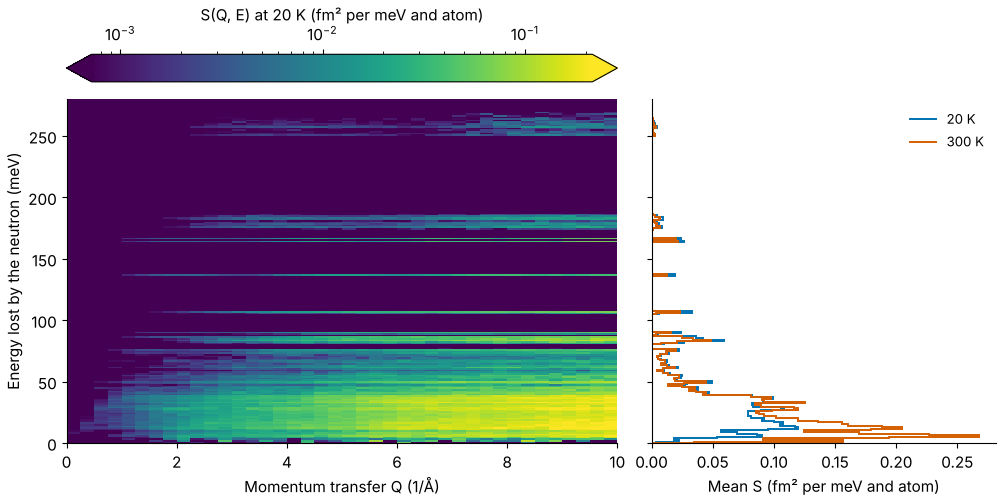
The coherent one-phonon scattering by a powder of S3 at 20 K (left, on a logarithmic scale), and its mean over Q from 2 to 10 1/Å at two temperatures (right). The speckle comes from sampling 100 vectors in each shell of Q.

These are the peaks of the mean spectrum at 20 K. A peak is a bin, 1.30 meV wide, that stands over three combined standard errors above the dip between it and any higher one. The search starts after the first bin that lies wholly above 0.1 THz, and at most the ten highest are listed.

| Energy (meV) | THz | S (fm² per meV and atom) | Standard error of S over ten batches of directions |
| --- | --- | --- | --- |
| 5.8 | 1.41 | 0.0900 | ±0.0030 |
| 12.3 | 2.98 | 0.1196 | ±0.0030 |
| 27.9 | 6.74 | 0.1083 | ±0.0019 |
| 33.1 | 8.00 | 0.1228 | ±0.0017 |
| 37.0 | 8.94 | 0.0995 | ±0.0017 |
| 49.9 | 12.07 | 0.0496 | ±0.0023 |
| 55.1 | 13.33 | 0.0247 | ±0.0006 |
| 83.6 | 20.23 | 0.0593 | ±0.0012 |
| 107.0 | 25.87 | 0.0333 | ±0.0007 |
| 164.1 | 39.67 | 0.0263 | ±0.0007 |

### Limits

As a test, six supercells were drawn from the harmonic phonons' own distribution of displacements, with zero-point motion. This is the rms force that the harmonic constants miss in them, as a share of the whole, at the first of 100, 300 and 600 K where it passes 40%. The test's supercell is smaller than the phonons', and has harmonic constants of its own. A large share need not shift an element's mean frequency much.

| T (K) | All atoms of S3 | C | N | O | Mn | Y |
| --- | --- | --- | --- | --- | --- | --- |
| 300 | 29% | 23% | 27% | 33% | 55% | 24% |
| 600 | 45% | 27% | 33% | 56% | 78% | 30% |

The bars cover the sampling alone. Incoherent scattering, absorption, scattering by several phonons and the modes' widths are left out, as is which Q and E an instrument can reach. In S3 45% of the rms force at 600 K isn't harmonic, so its values at that temperature and above are rough. For Mn in S3 55% of the rms force isn't harmonic at 300 K, so that element's motion is rough from there. No separate long-range electric term is added to the phonons, so the splitting of longitudinal from transverse optical modes is missing at Γ and rough near it. The potential has no spins, and magnetic scattering is left out.

## Powder patterns and thermal motion of polymorph S3

DFT here is VASP in r²SCAN+rVV10.

The phonons here are calculated in the learned interatomic potential that was used for the structure search.

A powder pattern is how a laboratory would recognise the phase. The lines' places follow from the cell by Bragg's law, λ = 2d sin θ, and their strengths from the structure factor F = Σ f·exp(−2π² g·U·g)·exp(2πi g·r), summed over the atoms. Here g is the reciprocal vector of length 1/d, r an atom's place, U its tensor of mean square displacements, and f its scattering strength. For X-rays f starts at the atomic number and falls with sin θ/λ, and for neutrons it's a fixed length, which doesn't grow with the atomic number. Both come from standard tables for neutral, natural atoms. The wavelength is set to λ = 1.5406 Å (copper Kα₁) throughout.

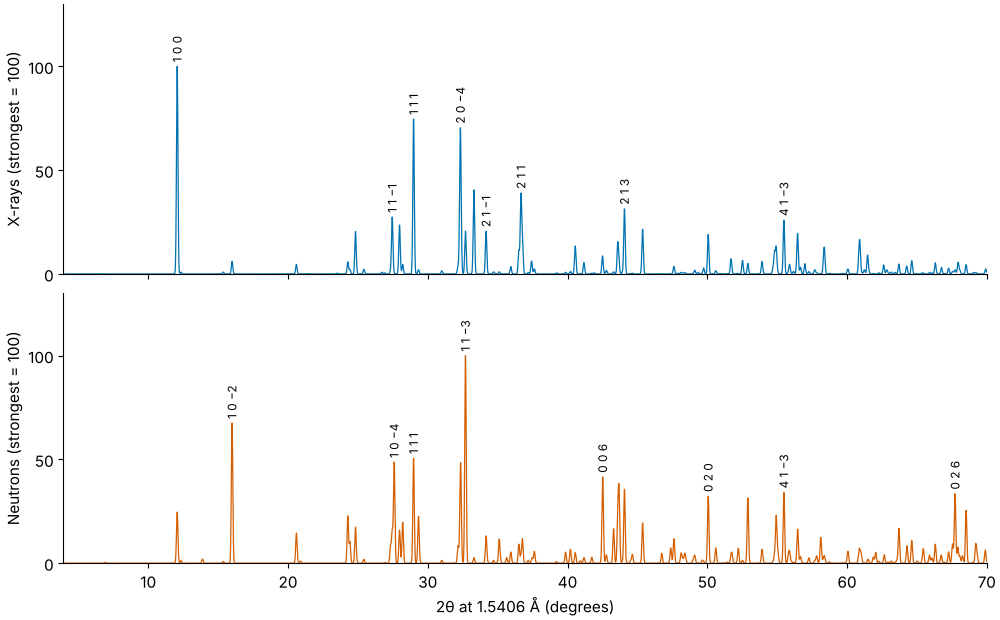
The calculated powder pattern of S3, for X-rays (top) and neutrons (bottom). Lines are given a full width of 0.12°, and some strong peaks are labelled, in the conventional cell of S3, by the reflection that adds the most at their top.

### Polymorph S3

DFT's static cell, in P2, has a = 7.549, b = 3.617 and c = 13.104 Å, with α = 90.0°, β = 104.6° and γ = 90.0°. The thermal strain comes from the learned potential's phonons in twelve strained cells. To first order it is the elastic compliance times Σ E·γ/V, where E is a mode's energy with its zero-point part, γ its Grüneisen tensor and V the volume. At 300 K that gives 0.18%, 0.67% and 0.40% along a, b and c. The cell then has a = 7.563, b = 3.641 and c = 13.157 Å, with α = 90.0°, β = 104.4° and γ = 90.0°, which is 1.4% larger in volume. The fractional coordinates are left as DFT's.

#### Thermal motion

An atom of mass m has U = Σ E·e·e*/(m·ω²), averaged over the mesh's wave vectors and summed over the branches, where E is a mode's energy with its zero-point part and e the atom's part of its eigenvector. These come from the learned potential's harmonic phonons, on a mesh of 16×8×4. A finite mesh misses a little of the longest waves' motion. At 300 K the distinct sites have the following, in Å², with B = 8π²U for the mean.

| Element and Wyckoff letter | x | y | z | Least U | Middle | Greatest | Mean U | B |
| --- | --- | --- | --- | --- | --- | --- | --- | --- |
| C e | 0.4771 | 0.5677 | 0.2390 | 0.0053 | 0.0075 | 0.0150 | 0.0093 | 0.73 |
| C c | 0.5000 | 0.2214 | 0.0000 | 0.0045 | 0.0071 | 0.0081 | 0.0066 | 0.52 |
| C d | 0.5000 | 0.7802 | 0.5000 | 0.0044 | 0.0071 | 0.0087 | 0.0067 | 0.53 |
| N e | 0.6642 | 0.2209 | 0.0434 | 0.0048 | 0.0090 | 0.0102 | 0.0080 | 0.63 |
| N e | 0.6669 | 0.7802 | 0.5195 | 0.0046 | 0.0082 | 0.0128 | 0.0085 | 0.67 |
| O e | 0.6467 | 0.6667 | 0.2548 | 0.0052 | 0.0108 | 0.0277 | 0.0146 | 1.15 |
| O a | 0.9999 | 0.7672 | 0.9999 | 0.0067 | 0.0111 | 0.0131 | 0.0103 | 0.81 |
| O e | 0.9978 | 0.7553 | 0.3237 | 0.0056 | 0.0059 | 0.0065 | 0.0060 | 0.47 |
| O e | 0.3608 | 0.6649 | 0.1531 | 0.0073 | 0.0151 | 0.0176 | 0.0133 | 1.05 |
| O e | 0.0349 | 0.2358 | 0.1821 | 0.0056 | 0.0060 | 0.0066 | 0.0061 | 0.48 |
| O e | 0.4289 | 0.3684 | 0.3079 | 0.0069 | 0.0124 | 0.0280 | 0.0158 | 1.25 |
| O b | 0.9999 | 0.2742 | 0.4999 | 0.0074 | 0.0093 | 0.0163 | 0.0110 | 0.87 |
| Mn e | 0.1975 | 0.1628 | 0.0840 | 0.0050 | 0.0083 | 0.0405 | 0.0179 | 1.41 |
| Mn e | 0.8234 | 0.7179 | 0.4125 | 0.0048 | 0.0101 | 0.0260 | 0.0136 | 1.08 |
| Y e | 0.8638 | 0.7299 | 0.1470 | 0.0043 | 0.0044 | 0.0075 | 0.0054 | 0.43 |
| Y e | 0.1621 | 0.2583 | 0.3580 | 0.0043 | 0.0045 | 0.0067 | 0.0052 | 0.41 |

| T (K) | Mean U of C | Mean U of N | Mean U of O | Mean U of Mn | Mean U of Y |
| --- | --- | --- | --- | --- | --- |
| 0 | 0.0030 | 0.0036 | 0.0038 | 0.0027 | 0.0013 |
| 100 | 0.0040 | 0.0043 | 0.0052 | 0.0058 | 0.0021 |
| 200 | 0.0059 | 0.0061 | 0.0079 | 0.0107 | 0.0036 |
| 300 | 0.0080 | 0.0083 | 0.0111 | 0.0158 | 0.0053 |
| 400 | 0.0102 | 0.0106 | 0.0143 | 0.0209 | 0.0070 |
| 600 | 0.0147 | 0.0153 | 0.0210 | 0.0312 | 0.0104 |
| 900 | 0.0216 | 0.0226 | 0.0312 | 0.0467 | 0.0155 |

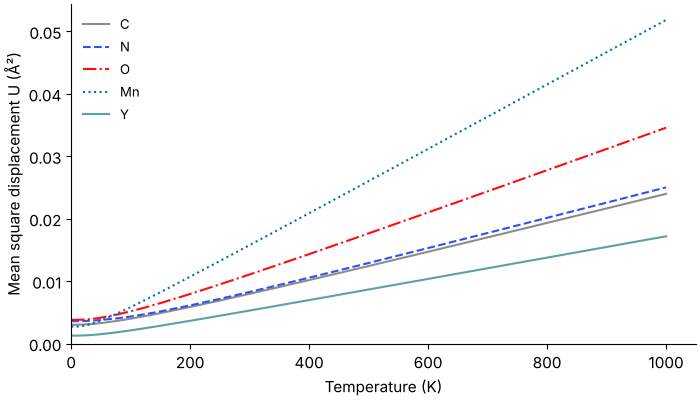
The harmonic mean square displacement along one direction in S3, averaged over directions and over each element's atoms. What remains at 0 K is zero-point motion.

#### The strongest X-ray line, worked through

For 1 0 0, d = 7.3265 Å, so 2θ = 12.07° and sin θ/λ = 0.0682 per Å. Each element's sum is over its atoms in the calculated cell of 28, and holds their phases and thermal factors.

| Element | f (electrons) | Sum, real part | Imaginary part |
| --- | --- | --- | --- |
| C | 5.55 | −3.579 | 1.722 |
| N | 6.60 | −1.820 | 0.876 |
| O | 7.63 | 1.490 | −0.718 |
| Mn | 23.74 | 1.382 | −0.663 |
| Y | 37.00 | 2.122 | −1.021 |

Adding f times each sum gives |F| = 100.8 electrons. The line's strength is |F|² times the number of equivalent reflections, 2, times the Lorentz and polarisation factor (1 + cos²2θ)/(sin²θ·cos θ) = 178.0. Neutrons have the same form without the factor 1 + cos²2θ.

#### Lines

From 2θ = 3.1° to 70°, 141 distinct reflections reach 1% of the strongest for X-rays or for neutrons. Reflections that overlap are listed apart.

| h k l | d (Å) | 2θ (°) | Equivalents | X-ray F (electrons) | X-ray strength (strongest = 100) | Neutron F (fm) | Neutron strength (strongest = 100) |
| --- | --- | --- | --- | --- | --- | --- | --- |
| 1 0 0 | 7.3265 | 12.07 | 2 | 100.8 | 100.0 | 23.2 | 24.6 |
| 1 0 −1 | 7.1663 | 12.34 | 2 | 9.5 | 0.9 | 5.4 | 1.3 |
| 0 0 2 | 6.3728 | 13.89 | 2 | 2.8 | 0.1 | 7.5 | 2.0 |
| 1 0 −2 | 5.5363 | 16.00 | 2 | 33.1 | 6.1 | 50.7 | 67.5 |
| 1 0 2 | 4.3081 | 20.60 | 2 | 37.4 | 4.6 | 30.1 | 14.5 |
| 0 0 3 | 4.2485 | 20.89 | 2 | 4.1 | 0.1 | 8.0 | 1.0 |
| 2 0 0 | 3.6633 | 24.28 | 2 | 49.9 | 5.8 | 44.1 | 22.7 |
| 0 1 0 | 3.6409 | 24.43 | 2 | 30.7 | 2.2 | 29.7 | 10.1 |
| 2 0 −2 | 3.5831 | 24.83 | 2 | 95.7 | 20.5 | 39.4 | 17.3 |
| 0 1 1 | 3.5008 | 25.42 | 4 | 22.8 | 2.2 | 9.3 | 1.9 |
| 1 1 0 | 3.2605 | 27.33 | 4 | 17.2 | 1.1 | 20.4 | 7.7 |
| 1 1 −1 | 3.2460 | 27.45 | 4 | 87.1 | 27.4 | 28.5 | 15.0 |
| 1 0 −4 | 3.2297 | 27.60 | 2 | 9.6 | 0.2 | 72.8 | 48.4 |
| 0 0 4 | 3.1864 | 27.98 | 2 | 115.8 | 23.3 | 42.1 | 15.8 |
| 0 1 2 | 3.1613 | 28.21 | 4 | 36.5 | 4.5 | 33.6 | 19.7 |
| 1 1 1 | 3.0782 | 28.98 | 4 | 152.3 | 74.7 | 55.2 | 50.6 |
| 1 1 −2 | 3.0421 | 29.34 | 4 | 25.5 | 2.0 | 37.3 | 22.6 |
| 2 0 2 | 2.8820 | 31.00 | 2 | 32.8 | 1.5 | 13.6 | 1.4 |
| 1 1 2 | 2.7808 | 32.16 | 4 | 36.8 | 3.5 | 24.5 | 8.2 |
| 2 0 −4 | 2.7681 | 32.31 | 2 | 183.5 | 42.9 | 43.7 | 13.0 |
| 0 1 3 | 2.7645 | 32.36 | 4 | 115.6 | 34.0 | 53.5 | 38.6 |
| 1 1 −3 | 2.7367 | 32.70 | 4 | 91.1 | 20.6 | 86.9 | 100.0 |
| 1 0 4 | 2.6882 | 33.30 | 2 | 184.3 | 40.6 | 20.4 | 2.7 |
| 2 1 −1 | 2.6218 | 34.17 | 4 | 95.5 | 20.6 | 32.1 | 12.6 |
| 1 0 −5 | 2.6175 | 34.23 | 2 | 1.3 | 0.0 | 13.6 | 1.1 |
| 2 1 0 | 2.5824 | 34.71 | 4 | 21.9 | 1.0 | 10.4 | 1.3 |
| 2 1 −2 | 2.5539 | 35.11 | 4 | 22.1 | 1.0 | 31.0 | 11.1 |
| 0 0 5 | 2.5491 | 35.18 | 2 | 1.2 | 0.0 | 14.9 | 1.3 |
| 3 0 −1 | 2.5167 | 35.65 | 2 | 6.0 | 0.0 | 21.8 | 2.7 |
| 3 0 −2 | 2.4968 | 35.94 | 2 | 59.1 | 3.5 | 31.1 | 5.4 |
| 1 1 3 | 2.4588 | 36.51 | 4 | 75.4 | 11.1 | 29.1 | 9.1 |
| 2 1 1 | 2.4490 | 36.67 | 4 | 138.2 | 37.0 | 17.3 | 3.2 |
| 3 0 0 | 2.4422 | 36.77 | 2 | 124.0 | 14.8 | 46.2 | 11.4 |
| 1 1 −4 | 2.4161 | 37.18 | 4 | 19.5 | 0.7 | 11.2 | 1.3 |
| 2 1 −3 | 2.4010 | 37.43 | 4 | 58.1 | 6.2 | 7.6 | 0.6 |
| 0 1 4 | 2.3978 | 37.48 | 4 | 4.1 | 0.0 | 14.5 | 2.2 |
| 3 0 −3 | 2.3888 | 37.62 | 2 | 44.3 | 1.8 | 18.6 | 1.8 |
| 2 0 −5 | 2.3885 | 37.63 | 2 | 26.0 | 0.6 | 27.5 | 3.9 |
| 2 1 2 | 2.2597 | 39.86 | 4 | 22.4 | 0.8 | 24.0 | 5.3 |
| 1 0 5 | 2.2412 | 40.21 | 2 | 39.4 | 1.2 | 38.5 | 6.7 |
| 3 0 −4 | 2.2228 | 40.55 | 2 | 131.9 | 13.5 | 33.8 | 5.1 |
| 2 1 −4 | 2.2036 | 40.92 | 4 | 8.6 | 0.1 | 11.5 | 1.2 |
| 1 0 −6 | 2.1908 | 41.17 | 2 | 85.7 | 5.5 | 25.0 | 2.7 |
| 1 1 4 | 2.1626 | 41.73 | 4 | 14.7 | 0.3 | 18.4 | 2.9 |
| 1 1 −5 | 2.1253 | 42.50 | 4 | 72.6 | 7.3 | 40.5 | 13.5 |
| 0 0 6 | 2.1243 | 42.52 | 2 | 45.6 | 1.5 | 83.9 | 28.9 |
| 3 0 2 | 2.1121 | 42.78 | 2 | 50.4 | 1.7 | 31.5 | 4.0 |
| 0 1 5 | 2.0881 | 43.29 | 4 | 27.9 | 1.0 | 45.6 | 16.6 |
| 2 0 −6 | 2.0745 | 43.59 | 2 | 149.6 | 14.7 | 75.1 | 22.2 |
| 3 1 −1 | 2.0703 | 43.69 | 4 | 54.9 | 4.0 | 64.8 | 32.9 |
| 2 1 3 | 2.0531 | 44.07 | 4 | 156.2 | 31.4 | 68.0 | 35.7 |
| 3 0 −5 | 2.0334 | 44.52 | 2 | 13.1 | 0.1 | 18.1 | 1.2 |
| 3 1 0 | 2.0282 | 44.64 | 4 | 17.2 | 0.4 | 23.6 | 4.2 |
| 3 1 −3 | 1.9973 | 45.37 | 4 | 120.1 | 17.4 | 38.2 | 10.7 |
| 2 1 −5 | 1.9972 | 45.37 | 4 | 58.7 | 4.1 | 34.3 | 8.7 |
| 3 1 1 | 1.9419 | 46.74 | 4 | 8.7 | 0.1 | 26.0 | 4.7 |
| 1 0 6 | 1.9170 | 47.38 | 2 | 9.4 | 0.0 | 46.4 | 7.3 |
| 1 1 5 | 1.9085 | 47.61 | 4 | 58.2 | 3.7 | 41.8 | 11.8 |
| 4 0 −2 | 1.8892 | 48.13 | 2 | 37.8 | 0.8 | 38.2 | 4.8 |
| 2 0 5 | 1.8846 | 48.25 | 2 | 26.6 | 0.4 | 24.5 | 2.0 |
| 4 0 −1 | 1.8799 | 48.38 | 2 | 31.4 | 0.5 | 33.6 | 3.7 |
| 1 1 −6 | 1.8772 | 48.45 | 4 | 13.9 | 0.2 | 16.1 | 1.7 |
| 4 0 −3 | 1.8579 | 48.99 | 2 | 20.8 | 0.2 | 22.8 | 1.7 |
| 2 1 4 | 1.8539 | 49.10 | 4 | 41.8 | 1.8 | 24.0 | 3.7 |
| 0 1 6 | 1.8348 | 49.65 | 4 | 12.5 | 0.2 | 15.1 | 1.4 |
| 4 0 0 | 1.8316 | 49.74 | 2 | 76.2 | 2.8 | 11.5 | 0.4 |
| 0 2 0 | 1.8204 | 50.07 | 2 | 198.8 | 19.0 | 101.1 | 31.7 |
| 2 1 −6 | 1.8025 | 50.60 | 4 | 11.4 | 0.1 | 19.6 | 2.4 |
| 0 2 1 | 1.8022 | 50.61 | 4 | 39.4 | 1.5 | 28.8 | 5.0 |
| 1 2 0 | 1.7667 | 51.70 | 4 | 90.2 | 7.3 | 23.1 | 3.1 |
| 1 2 −1 | 1.7644 | 51.77 | 4 | 9.8 | 0.1 | 25.0 | 3.7 |
| 0 2 2 | 1.7504 | 52.22 | 4 | 6.3 | 0.0 | 35.1 | 7.1 |
| 3 0 4 | 1.7410 | 52.52 | 2 | 122.9 | 6.5 | 21.0 | 1.3 |
| 1 2 −2 | 1.7294 | 52.90 | 4 | 77.2 | 5.1 | 74.4 | 31.4 |
| 3 1 3 | 1.6993 | 53.91 | 4 | 85.9 | 6.0 | 34.7 | 6.6 |
| 1 2 2 | 1.6769 | 54.69 | 4 | 40.0 | 1.3 | 5.6 | 0.2 |
| 2 1 5 | 1.6737 | 54.81 | 4 | 112.4 | 9.9 | 21.8 | 2.5 |
| 4 1 −1 | 1.6704 | 54.92 | 4 | 23.1 | 0.4 | 20.3 | 2.2 |
| 1 1 −7 | 1.6702 | 54.93 | 4 | 125.6 | 12.3 | 61.2 | 20.0 |
| 2 0 6 | 1.6669 | 55.05 | 2 | 41.6 | 0.7 | 43.9 | 5.1 |
| 4 1 −3 | 1.6549 | 55.48 | 4 | 184.3 | 25.9 | 78.1 | 32.0 |
| 4 0 2 | 1.6547 | 55.49 | 2 | 10.6 | 0.0 | 27.4 | 2.0 |
| 3 1 −6 | 1.6461 | 55.80 | 4 | 33.1 | 0.8 | 26.1 | 3.5 |
| 1 0 −8 | 1.6438 | 55.89 | 2 | 109.0 | 4.5 | 44.2 | 5.1 |
| 4 1 0 | 1.6363 | 56.17 | 4 | 40.4 | 1.2 | 8.4 | 0.4 |
| 2 2 0 | 1.6303 | 56.39 | 4 | 46.4 | 1.6 | 15.1 | 1.2 |
| 0 1 7 | 1.6285 | 56.46 | 4 | 148.2 | 16.1 | 16.6 | 1.4 |
| 2 1 −7 | 1.6282 | 56.47 | 4 | 62.1 | 2.8 | 53.4 | 14.6 |
| 2 2 −2 | 1.6230 | 56.67 | 4 | 66.5 | 3.2 | 25.2 | 3.2 |
| 2 0 −8 | 1.6148 | 56.98 | 2 | 117.5 | 5.0 | 0.9 | 0.0 |
| 4 1 −4 | 1.6075 | 57.26 | 4 | 40.1 | 1.1 | 22.7 | 2.6 |
| 4 0 −6 | 1.5969 | 57.68 | 2 | 71.0 | 1.8 | 20.5 | 1.0 |
| 0 0 8 | 1.5932 | 57.83 | 2 | 36.2 | 0.5 | 37.1 | 3.4 |
| 1 2 −4 | 1.5859 | 58.12 | 4 | 7.9 | 0.0 | 50.3 | 12.4 |
| 2 2 −3 | 1.5816 | 58.29 | 4 | 25.7 | 0.4 | 16.4 | 1.3 |
| 0 2 4 | 1.5806 | 58.33 | 4 | 94.5 | 6.1 | 12.5 | 0.8 |
| 4 1 1 | 1.5793 | 58.38 | 4 | 110.6 | 8.3 | 22.8 | 2.5 |
| 2 2 2 | 1.5391 | 60.06 | 4 | 59.6 | 2.3 | 34.7 | 5.6 |
| 2 2 −4 | 1.5210 | 60.85 | 4 | 117.6 | 8.6 | 32.0 | 4.7 |
| 1 1 7 | 1.5199 | 60.90 | 4 | 54.1 | 1.8 | 20.2 | 1.9 |
| 3 1 −7 | 1.5194 | 60.92 | 4 | 128.8 | 10.2 | 19.2 | 1.7 |
| 3 0 −8 | 1.5177 | 61.00 | 2 | 36.2 | 0.4 | 43.5 | 4.3 |
| 5 0 −2 | 1.5123 | 61.24 | 2 | 80.7 | 2.0 | 6.1 | 0.1 |
| 1 2 4 | 1.5073 | 61.47 | 4 | 117.1 | 8.3 | 9.1 | 0.4 |
| 4 1 2 | 1.5065 | 61.50 | 4 | 39.3 | 0.9 | 18.7 | 1.6 |
| 1 1 −8 | 1.4982 | 61.88 | 4 | 19.9 | 0.2 | 22.8 | 2.3 |
| 1 2 −5 | 1.4946 | 62.05 | 4 | 1.4 | 0.0 | 34.4 | 5.2 |
| 1 0 8 | 1.4823 | 62.62 | 2 | 121.1 | 4.3 | 7.9 | 0.1 |
| 0 2 5 | 1.4814 | 62.66 | 4 | 16.2 | 0.2 | 30.1 | 4.0 |
| 5 0 −4 | 1.4777 | 62.84 | 2 | 80.7 | 1.9 | 4.1 | 0.0 |
| 3 2 −2 | 1.4710 | 63.16 | 4 | 40.8 | 0.9 | 15.8 | 1.1 |
| 4 1 −6 | 1.4624 | 63.57 | 4 | 15.7 | 0.1 | 17.6 | 1.3 |
| 3 2 0 | 1.4596 | 63.71 | 4 | 90.8 | 4.6 | 48.7 | 10.1 |
| 0 1 8 | 1.4595 | 63.71 | 4 | 15.8 | 0.1 | 38.9 | 6.4 |
| 3 1 5 | 1.4484 | 64.26 | 4 | 67.2 | 2.5 | 8.0 | 0.3 |
| 2 2 −5 | 1.4479 | 64.28 | 4 | 46.0 | 1.2 | 39.7 | 6.6 |
| 2 0 −9 | 1.4471 | 64.32 | 2 | 18.5 | 0.1 | 21.9 | 1.0 |
| 4 0 4 | 1.4410 | 64.63 | 2 | 153.5 | 6.4 | 72.3 | 10.9 |
| 5 0 −5 | 1.4333 | 65.02 | 2 | 14.5 | 0.1 | 22.1 | 1.0 |
| 4 1 3 | 1.4247 | 65.46 | 4 | 23.0 | 0.3 | 40.7 | 6.8 |
| 5 0 1 | 1.4164 | 65.89 | 2 | 41.8 | 0.5 | 37.5 | 2.8 |
| 0 0 9 | 1.4162 | 65.90 | 2 | 25.6 | 0.2 | 23.0 | 1.1 |
| 1 2 5 | 1.4130 | 66.07 | 4 | 31.5 | 0.5 | 24.8 | 2.5 |
| 3 2 −4 | 1.4084 | 66.31 | 4 | 102.8 | 5.4 | 47.7 | 9.1 |
| 3 1 −8 | 1.4009 | 66.71 | 4 | 13.0 | 0.1 | 21.4 | 1.8 |
| 1 2 −6 | 1.4002 | 66.75 | 4 | 78.5 | 3.1 | 24.7 | 2.4 |
| 5 1 −3 | 1.3909 | 67.26 | 4 | 68.0 | 2.3 | 29.9 | 3.5 |
| 2 2 4 | 1.3904 | 67.29 | 4 | 34.1 | 0.6 | 23.4 | 2.2 |
| 5 1 −1 | 1.3857 | 67.54 | 4 | 47.3 | 1.1 | 47.9 | 9.0 |
| 3 0 −9 | 1.3830 | 67.69 | 2 | 13.0 | 0.0 | 51.4 | 5.2 |
| 0 2 6 | 1.3823 | 67.73 | 4 | 62.7 | 1.9 | 86.7 | 29.4 |
| 3 2 2 | 1.3789 | 67.92 | 4 | 32.5 | 0.5 | 22.4 | 2.0 |
| 2 1 7 | 1.3788 | 67.93 | 4 | 50.7 | 1.3 | 36.5 | 5.2 |
| 4 1 −7 | 1.3784 | 67.95 | 4 | 90.8 | 4.0 | 11.1 | 0.5 |
| 5 0 −6 | 1.3763 | 68.07 | 2 | 84.0 | 1.7 | 41.3 | 3.3 |
| 1 1 8 | 1.3729 | 68.26 | 4 | 9.3 | 0.0 | 30.5 | 3.6 |
| 2 2 −6 | 1.3683 | 68.52 | 4 | 96.0 | 4.4 | 81.2 | 25.4 |
| 5 0 2 | 1.3564 | 69.21 | 2 | 52.5 | 0.6 | 66.5 | 8.4 |
| 1 1 −9 | 1.3548 | 69.30 | 4 | 19.8 | 0.2 | 31.0 | 3.6 |
| 2 1 −9 | 1.3448 | 69.89 | 4 | 35.3 | 0.6 | 40.6 | 6.2 |
| 2 0 8 | 1.3441 | 69.93 | 2 | 92.3 | 2.0 | 7.9 | 0.1 |

### Limits

As a test, six supercells were drawn from the harmonic phonons' own distribution of displacements, with zero-point motion. This is the rms force that the harmonic constants miss in them, as a share of the whole, at the first of 100, 300 and 600 K where it passes 40%. The test's supercell is smaller than the phonons', and has harmonic constants of its own. A large share need not shift an element's mean frequency much.

| T (K) | All atoms of S3 | C | N | O | Mn | Y |
| --- | --- | --- | --- | --- | --- | --- |
| 300 | 29% | 23% | 27% | 33% | 55% | 24% |
| 600 | 45% | 27% | 33% | 56% | 78% | 30% |

Texture, absorption, anomalous scattering and diffuse scattering are left out. The neutron pattern is the nuclei's alone, with no magnetic lines. In S3 45% of the rms force at 600 K isn't harmonic, so its values at that temperature and above are rough. For Mn in S3 55% of the rms force isn't harmonic at 300 K, so that element's motion is rough from there. No separate long-range electric term is added to the phonons, so the splitting of longitudinal from transverse optical modes is missing at Γ and rough near it. Fluorescence from Mn would raise the background at this wavelength (copper Kα₁).

## Local structure and the atoms' vibrations of polymorph S3

The phonons here are calculated in the learned interatomic potential that was used for the structure search.

Total scattering and X-ray absorption fine structure see distances between atoms, blurred by vibration. Neighbours tend to move together, so the blur is less than their separate motions would give. For two atoms joined by the unit vector d, the mean square relative displacement is σ² = d·U₁·d + d·U₂·d − 2⟨(d·u₁)(d·u₂)⟩, where U is an atom's own mean square displacement and the last term is summed over all the phonons with their phases.

### Polymorph S3

The phonons are the learned potential's, from a supercell of 2660 atoms and a mesh of 16×8×4 wave vectors. Distances are those of its static structure, with no thermal expansion.

#### Near contacts

Each row is a set of contacts that symmetry makes equal, in the first shell of its two elements. Two elements are listed if their shortest distance is within 1.25 times the larger of their nearest-neighbour distances. A shell ends at the widest gap in their distances that begins within 1.35 times the shortest. σ² is in Å². The last column is the share of the two atoms' separate motion at 300 K that their moving together removes.

| Pair | Length (Å) | In the primitive cell | σ² at 20 K | σ² at 100 K | σ² at 200 K | σ² at 300 K | σ² at 450 K | σ² at 600 K | Correlation |
| --- | --- | --- | --- | --- | --- | --- | --- | --- | --- |
| C–N | 1.221 | 2 | 0.0014 | 0.0014 | 0.0014 | 0.0014 | 0.0014 | 0.0015 | 84% |
| C–N | 1.228 | 2 | 0.0014 | 0.0014 | 0.0015 | 0.0015 | 0.0015 | 0.0015 | 84% |
| C–O | 1.276 | 2 | 0.0018 | 0.0018 | 0.0018 | 0.0018 | 0.0019 | 0.0020 | 91% |
| C–O | 1.285 | 2 | 0.0018 | 0.0018 | 0.0018 | 0.0019 | 0.0020 | 0.0021 | 90% |
| C–O | 1.294 | 2 | 0.0018 | 0.0018 | 0.0019 | 0.0019 | 0.0020 | 0.0021 | 82% |
| Mn–N | 2.093 | 2 | 0.0032 | 0.0033 | 0.0039 | 0.0047 | 0.0062 | 0.0079 | 60% |
| Mn–N | 2.222 | 2 | 0.0044 | 0.0047 | 0.0059 | 0.0075 | 0.0104 | 0.0134 | 46% |
| Y–N | 2.478 | 2 | 0.0040 | 0.0042 | 0.0053 | 0.0069 | 0.0095 | 0.0123 | 47% |
| Y–N | 2.481 | 2 | 0.0038 | 0.0041 | 0.0053 | 0.0068 | 0.0095 | 0.0123 | 43% |
| Y–N | 2.524 | 2 | 0.0042 | 0.0046 | 0.0061 | 0.0081 | 0.0113 | 0.0147 | 35% |
| Y–N | 2.577 | 2 | 0.0050 | 0.0055 | 0.0076 | 0.0103 | 0.0146 | 0.0190 | 33% |
| Mn–O | 1.987 | 2 | 0.0027 | 0.0028 | 0.0031 | 0.0036 | 0.0046 | 0.0058 | 67% |
| Mn–O | 2.015 | 2 | 0.0029 | 0.0029 | 0.0033 | 0.0039 | 0.0051 | 0.0064 | 66% |
| Mn–O | 2.178 | 2 | 0.0041 | 0.0046 | 0.0063 | 0.0084 | 0.0119 | 0.0154 | 63% |
| Mn–O | 2.211 | 2 | 0.0053 | 0.0064 | 0.0091 | 0.0125 | 0.0178 | 0.0234 | 40% |
| Mn–O | 2.229 | 2 | 0.0048 | 0.0053 | 0.0073 | 0.0098 | 0.0139 | 0.0181 | 55% |
| Mn–O | 2.232 | 2 | 0.0059 | 0.0076 | 0.0114 | 0.0158 | 0.0229 | 0.0301 | 36% |
| Mn–O | 2.310 | 2 | 0.0078 | 0.0139 | 0.0246 | 0.0358 | 0.0529 | 0.0701 | 33% |
| Mn–O | 2.436 | 2 | 0.0095 | 0.0179 | 0.0319 | 0.0466 | 0.0690 | 0.0916 | −26% |
| Mn–O | 2.554 | 2 | 0.0115 | 0.0252 | 0.0463 | 0.0683 | 0.1015 | 0.1349 | −30% |
| Y–O | 2.151 | 2 | 0.0026 | 0.0026 | 0.0029 | 0.0034 | 0.0044 | 0.0055 | 69% |
| Y–O | 2.175 | 2 | 0.0026 | 0.0027 | 0.0030 | 0.0036 | 0.0047 | 0.0058 | 65% |
| Y–O | 2.177 | 2 | 0.0028 | 0.0028 | 0.0032 | 0.0038 | 0.0050 | 0.0062 | 66% |
| Y–O | 2.202 | 2 | 0.0029 | 0.0029 | 0.0033 | 0.0040 | 0.0053 | 0.0067 | 62% |
| Y–O | 2.258 | 2 | 0.0032 | 0.0033 | 0.0040 | 0.0050 | 0.0068 | 0.0087 | 53% |
| Y–O | 2.269 | 2 | 0.0032 | 0.0033 | 0.0040 | 0.0051 | 0.0069 | 0.0088 | 52% |
| Y–O | 2.293 | 2 | 0.0030 | 0.0033 | 0.0042 | 0.0054 | 0.0074 | 0.0096 | 60% |
| Y–O | 2.423 | 2 | 0.0038 | 0.0044 | 0.0061 | 0.0082 | 0.0116 | 0.0152 | 46% |
| Y–O | 2.453 | 2 | 0.0049 | 0.0061 | 0.0089 | 0.0122 | 0.0175 | 0.0229 | 16% |
| Y–O | 2.520 | 2 | 0.0051 | 0.0062 | 0.0091 | 0.0126 | 0.0181 | 0.0237 | 11% |

Where a shell is narrow, a measurement sees its thermal σ² and the static variance of its lengths added together. By kind, and split at any gap of over 0.2 Å, these are:

| Pair | Contacts in the primitive cell | Mean length (Å) | Static variance (Å²) | Thermal σ² at 20 K (Å²) | At 300 K | Range of lengths (Å) | Range of σ² at 300 K |
| --- | --- | --- | --- | --- | --- | --- | --- |
| C–N | 4 | 1.224 | 0.0000 | 0.0014 | 0.0014 | 1.221 to 1.228 | 0.0014 to 0.0015 |
| C–O | 6 | 1.285 | 0.0001 | 0.0018 | 0.0019 | 1.276 to 1.294 | 0.0018 to 0.0019 |
| Mn–N | 4 | 2.157 | 0.0042 | 0.0038 | 0.0061 | 2.093 to 2.222 | 0.0047 to 0.0075 |
| Y–N | 8 | 2.515 | 0.0016 | 0.0042 | 0.0080 | 2.478 to 2.577 | 0.0068 to 0.0103 |
| Mn–O | 18 | 2.239 | 0.0290 | 0.0061 | 0.0227 | 1.987 to 2.554 | 0.0036 to 0.0683 |
| Y–O | 20 | 2.292 | 0.0152 | 0.0034 | 0.0063 | 2.151 to 2.520 | 0.0034 to 0.0126 |

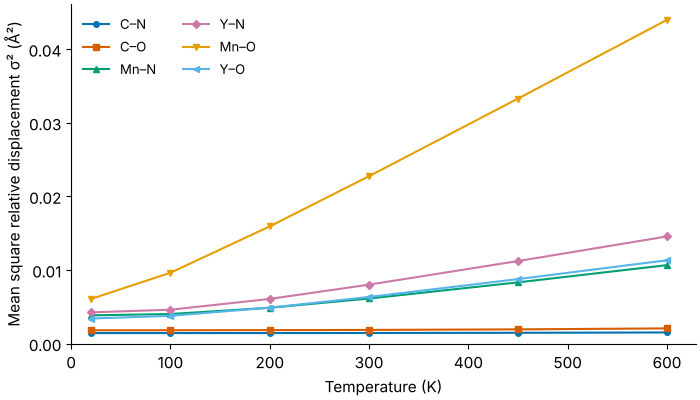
The mean σ² of each kind of near contact in S3. A stiff bond has a small value that rises slowly.

#### Pair distribution

Every pair within 13.5 Å adds a Gaussian of variance σ² at its distance. With ρᵢⱼ(r) the pairs of two elements per Å and per atom, each counted from both of its atoms, ρ the atoms per Å³ and w an element's weight, G(r) = Σ wᵢ·wⱼ·ρᵢⱼ(r)/(⟨w⟩²·r) − 4πr·ρ. Here ρ = 1/12.348. For X-rays w is taken as the atomic number, and for neutrons it is the natural element's scattering length in pymatgen's table. That length is negative for Mn, whose pairs with the other elements give negative peaks. At 300 K, in 1/Å²:

| r (Å) | X-rays | neutrons |
| --- | --- | --- |
| 1.20 | −0.70 | 3.86 |
| 1.30 | −0.61 | 3.19 |
| 1.40 | −1.40 | −1.31 |
| 1.50 | −1.53 | −1.53 |
| 1.60 | −1.63 | −1.63 |
| 1.70 | −1.73 | −1.73 |
| 1.80 | −1.82 | −1.84 |
| 1.90 | −1.63 | −2.18 |
| 2.00 | −0.75 | −3.05 |
| 2.10 | 0.63 | −1.98 |
| 2.20 | 2.93 | 1.41 |
| 2.30 | 1.07 | −0.28 |
| 2.40 | −0.01 | 0.60 |
| 2.50 | −0.01 | 1.69 |
| 2.60 | −1.07 | −0.02 |
| 2.70 | −1.98 | −1.33 |
| 2.80 | −2.05 | −1.27 |
| 2.90 | −1.63 | −0.45 |
| 3.00 | −1.43 | −0.40 |
| 3.10 | −1.50 | −0.38 |
| 3.20 | −0.21 | 0.04 |
| 3.30 | 2.31 | 0.45 |
| 3.40 | 3.73 | 1.27 |
| 3.50 | 6.19 | 2.27 |
| 3.60 | 7.28 | 2.38 |
| 3.70 | 1.77 | 0.81 |
| 3.80 | −0.87 | 0.12 |
| 3.90 | −1.50 | −0.48 |
| 4.00 | −1.53 | −1.21 |
| 4.10 | −1.10 | −0.64 |
| 4.20 | −0.53 | 0.87 |
| 4.30 | −0.42 | 1.75 |
| 4.40 | −0.87 | 1.50 |
| 4.50 | −1.46 | 1.01 |
| 4.60 | −2.17 | −0.14 |
| 4.70 | −2.13 | −0.95 |
| 4.80 | −1.24 | −1.16 |
| 4.90 | −0.31 | −1.51 |
| 5.00 | 0.48 | −1.60 |
| 5.10 | 0.88 | −1.36 |
| 5.20 | 0.61 | −1.27 |
| 5.30 | −0.14 | −1.42 |
| 5.40 | −0.55 | −1.13 |
| 5.50 | −0.39 | −0.60 |
| 5.60 | −0.89 | −0.94 |
| 5.70 | −1.44 | −0.98 |
| 5.80 | −1.12 | 0.04 |
| 5.90 | 0.02 | 1.17 |
| 6.00 | 1.33 | 1.28 |
| 6.10 | 2.08 | 1.01 |
| 6.20 | 0.88 | 0.07 |
| 6.30 | −0.88 | −0.94 |
| 6.40 | −2.26 | −1.13 |
| 6.50 | −1.77 | −0.38 |
| 6.60 | −0.14 | 0.81 |
| 6.70 | 1.66 | 2.14 |
| 6.80 | 3.33 | 3.02 |
| 6.90 | 2.45 | 2.06 |
| 7.00 | 0.38 | 0.68 |
| 7.10 | 0.61 | 0.82 |
| 7.20 | 0.92 | 0.84 |
| 7.30 | −0.53 | 0.20 |
| 7.40 | −1.04 | 0.11 |
| 7.50 | −0.45 | 0.79 |
| 7.60 | −0.42 | 0.73 |
| 7.70 | −1.35 | −0.82 |
| 7.80 | −1.90 | −2.43 |
| 7.90 | −1.98 | −3.42 |
| 8.00 | −2.08 | −3.64 |

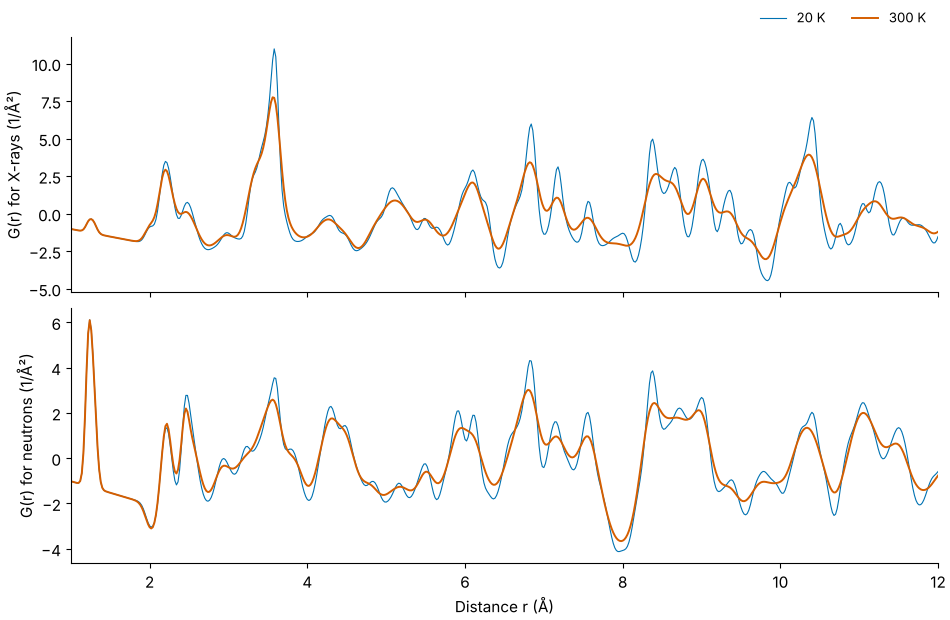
The reduced pair distribution function of S3 at 20 and 300 K, weighted for X-rays and for neutrons. The peaks' widths come from harmonic vibration alone, with no instrument's blur.

#### Kinetic energies and isotopes

An atom's kinetic energy K is half of its share of every mode's energy, and its mean force constant is its mass times its mean square angular frequency. K exceeds the classical 3kT/2 by an amount that, when hot, goes as the force constant over the mass, so among one element's sites the stiffest draws the heavy isotopes most. Modes too soft to count elsewhere are given their classical energy here. For a nominal isotope one unit heavier than the element's mean mass m, whether or not it has one, ln β = (K/kT − 3/2)/(m + 1), to first order in the mass. For the first site below at 300 K that is (99.762/25.852 − 1.5)/(12.01 + 1) = 181.30×10⁻³. Between two phases at equilibrium the difference of their 1000 ln β is the vibrational part of the fractionation, per thousand. In the heaviest elements the nucleus's size matters more.

| Element | Atoms | Nearest neighbour (Å) | K at 20 K (meV) | K at 300 K | K at 600 K | Force constant (N/m) | 1000 ln β at 300 K | At 600 K |
| --- | --- | --- | --- | --- | --- | --- | --- | --- |
| C | 2 | 1.276 | 93.897 | 99.762 | 117.882 | 893 | 181.30 | 59.94 |
| C | 1 | 1.228 | 80.465 | 89.296 | 113.130 | 868 | 150.19 | 52.88 |
| C | 1 | 1.221 | 81.321 | 90.119 | 113.980 | 898 | 152.64 | 54.14 |
| N | 2 | 1.228 | 54.428 | 67.536 | 96.387 | 495 | 74.13 | 24.27 |
| N | 2 | 1.221 | 56.024 | 68.856 | 97.343 | 524 | 77.53 | 25.50 |
| O | 2 | 1.294 | 46.240 | 61.353 | 91.289 | 384 | 51.37 | 15.62 |
| O | 1 | 2.211 | 29.625 | 46.610 | 81.635 | 105 | 17.82 | 4.64 |
| O | 2 | 1.987 | 45.139 | 55.754 | 86.708 | 239 | 38.63 | 10.41 |
| O | 2 | 1.285 | 45.142 | 60.651 | 90.914 | 375 | 49.77 | 15.20 |
| O | 2 | 2.015 | 43.224 | 54.440 | 85.955 | 219 | 35.64 | 9.56 |
| O | 2 | 1.276 | 45.300 | 61.368 | 91.514 | 395 | 51.40 | 15.88 |
| O | 1 | 2.232 | 28.207 | 45.954 | 81.287 | 96 | 16.33 | 4.24 |
| Mn | 2 | 2.015 | 16.066 | 41.757 | 79.097 | 136 | 2.06 | 0.53 |
| Mn | 2 | 1.987 | 16.963 | 42.160 | 79.315 | 156 | 2.34 | 0.61 |
| Y | 2 | 2.177 | 17.938 | 42.111 | 79.274 | 245 | 1.43 | 0.37 |
| Y | 2 | 2.151 | 18.620 | 42.422 | 79.441 | 269 | 1.57 | 0.41 |

### Limits

As a test, six supercells were drawn from the harmonic phonons' own distribution of displacements, with zero-point motion. This is the rms force that the harmonic constants miss in them, as a share of the whole, at the first of 100, 300 and 600 K where it passes 40%. The test's supercell is smaller than the phonons', and has harmonic constants of its own. A large share need not shift an element's mean frequency much.

| T (K) | All atoms of S3 | C | N | O | Mn | Y |
| --- | --- | --- | --- | --- | --- | --- |
| 300 | 29% | 23% | 27% | 33% | 55% | 24% |
| 600 | 45% | 27% | 33% | 56% | 78% | 30% |

The motion is harmonic, so the peaks are symmetric. These values have no error bar of their own. The potential has no spins, so magnetic order, its heat capacity and its coupling to the lattice are left out. In S3 45% of the rms force at 600 K isn't harmonic, so its values at that temperature and above are rough. For Mn in S3 55% of the rms force isn't harmonic at 300 K, so that element's motion is rough from there. No separate long-range electric term is added to the phonons, so the splitting of longitudinal from transverse optical modes is missing at Γ and rough near it.

## Optical properties of YMnCNO3 in polymorph S3

It is one ordered structure, in space group P2.

#### Set-up

The cell has 28 atoms, and these vectors in Å, which fix the axes x, y and z and all fractional coordinates: a₁ = (3.6167, -0.0003, 0.0000); a₂ = (0.0004, 7.5489, -0.0404); a₃ = (-0.0002, 3.3712, 12.6631). The ground state is that of r²SCAN+rVV10 in VASP, at 600 eV on a 5×3×2 mesh, with 212 valence electrons. A Hubbard U − J of 1.8 eV on the d shell of Mn is added, as calculated in VASP for this composition, chosen within the range tried to match HSE06's moment, and the structure is kept as it was relaxed, without a U and with the relaxation's own spins. The spins are in the lowest collinear order that was found for a cell of 28 atoms, with opposed sublattices.

```
       N       E                     dE             d eps       ncg     rms          rms(c)
DAV:   1     0.506590987852E+04    0.50659E+04   -0.10164E+05  9728   0.230E+03
DAV:   2     0.734668394495E+03   -0.43312E+04   -0.41815E+04 11596   0.113E+03
DAV:   3    -0.210449672487E+03   -0.94512E+03   -0.87436E+03 15304   0.591E+02
DAV:   4    -0.405409098291E+03   -0.19496E+03   -0.18341E+03 16808   0.321E+02
DAV:   5    -0.442004396506E+03   -0.36595E+02   -0.35594E+02 16840   0.159E+02
DAV:   6    -0.449771891653E+03   -0.77675E+01   -0.75424E+01 16888   0.560E+01    0.841E+01
DAV:   7    -0.350887023847E+03    0.98885E+02   -0.10166E+02 14880   0.105E+02    0.612E+01
DAV:   8    -0.344531883960E+03    0.63551E+01   -0.55651E+01 16368   0.563E+01    0.538E+01
DAV:   9    -0.344985154205E+03   -0.45327E+00   -0.18635E+01 16312   0.322E+01    0.397E+01
DAV:  10    -0.344926050515E+03    0.59104E-01   -0.45126E+00 15216   0.430E+01    0.120E+01
DAV:  11    -0.345124597202E+03   -0.19855E+00   -0.18245E+00 16216   0.962E+00    0.281E+00
DAV:  12    -0.345052954770E+03    0.71642E-01   -0.74314E-01 15800   0.144E+01    0.169E+00
DAV:  13    -0.345052788148E+03    0.16662E-03   -0.16779E-01 15696   0.342E+00    0.972E-01
DAV:  14    -0.345055571377E+03   -0.27832E-02   -0.56151E-02 15792   0.304E+00    0.849E-01
DAV:  15    -0.345054850924E+03    0.72045E-03   -0.15065E-02 16264   0.108E+00    0.464E-01
DAV:  16    -0.345054938539E+03   -0.87616E-04   -0.10515E-02 16192   0.135E+00    0.201E-01
DAV:  17    -0.345055071753E+03   -0.13321E-03   -0.24641E-03 15136   0.330E-01    0.146E-01
DAV:  18    -0.345055011725E+03    0.60027E-04   -0.68403E-04 15088   0.217E-01    0.118E-01
DAV:  19    -0.345054996296E+03    0.15430E-04   -0.69025E-04 14648   0.181E-01    0.658E-02
DAV:  20    -0.345054998475E+03   -0.21792E-05   -0.42857E-05  8216   0.934E-02
   1 F= -.34505500E+03 E0= -.34505500E+03  d E =-.412785E-20  mag=    -0.0000
```

Its density was then held while many empty bands were found on other meshes. ε₂ is the sum of the squared dipoles of all the vertical transitions at each energy, integrated by tetrahedra, and ε₁ follows from it by the Kramers–Kronig relation. This treats electrons and holes as independent, so it has no excitons, no local fields and no transitions that need a phonon. These are the optical run's main settings.

```
ENCUT = 600
NBANDS = 216
ISMEAR = -5
SIGMA = 0.03
ISPIN = 2
LDAU = True
LDAUL = -1 -1 -1 2 -1
LDAUU = 0.0 0.0 0.0 1.8 0.0
METAGGA = R2SCAN
LUSE_VDW = True
BPARAM = 11.95
CPARAM = 0.0093
ICHARG = 11
LOPTICS = True
OMEGAMAX = 120
NEDOS = 12001
CSHIFT = 1e-06
```

#### Convergence

On the 4×2×1 mesh VASP's real part begins with the static tensor:

```
  frequency dependent      REAL DIELECTRIC FUNCTION (independent particle, no local field effects) density-density
     E(ev)        X           Y           Z          XY          YZ          ZX
    0.000000    3.450078    4.438616    3.607726   -0.000180   -0.295093    0.000343
```

On the 6×3×2 mesh VASP's real part begins with the static tensor:

```
  frequency dependent      REAL DIELECTRIC FUNCTION (independent particle, no local field effects) density-density
     E(ev)        X           Y           Z          XY          YZ          ZX
    0.000000    3.466855    4.450195    3.623708   -0.000626   -0.292827    0.000525
```

| Mesh | Distinct points | Bands | Complete to (eV) | Least direct gap (eV) | ε₁(0) along x | Along y | Along z | Mean |
| --- | --- | --- | --- | --- | --- | --- | --- | --- |
| 4×2×1 | 6 | 216 | 21.93 | 2.989 | 3.450 | 4.439 | 3.608 | 3.832 |
| 6×3×2 | 20 | 224 | 22.95 | 2.989 | 3.467 | 4.450 | 3.624 | 3.847 |

A run is complete up to its top band's lowest level, measured from the valence top. VASP rounds the number of bands up to suit its processors, so two meshes can have unlike numbers. The finer mesh is the one used from here on. As a check, the static limit was also summed directly from the dipoles at the mesh's points, as ε = 1 + (8π e²/V) Σ w r²/ΔE, where r² is the squared dipole as a mean over x, y and z, with e² = 14.400 eV Å, V = 346.22 Å³ and w each point's weight with its spins. That gives 3.848, against 3.847 from VASP. Up to 19 eV, where both runs are complete, this sum is 3.530 on the coarser mesh and 3.526 on the finer. The table shows how this sum and the oscillator strengths build up with the transitions' energy.

| Up to (eV) | ε₁(0) so far | Electrons' worth of strength |
| --- | --- | --- |
| 3 | 1.000 | 0.00 |
| 4 | 1.088 | 0.30 |
| 5 | 1.237 | 1.08 |
| 6 | 1.513 | 3.21 |
| 7 | 1.908 | 7.41 |
| 8 | 2.273 | 12.54 |
| 9 | 2.543 | 17.41 |
| 10 | 2.768 | 22.51 |
| 12 | 3.086 | 32.04 |
| 14 | 3.269 | 39.70 |
| 16 | 3.383 | 46.13 |
| 18 | 3.480 | 53.15 |
| 20 | 3.570 | 61.30 |
| 22 | 3.637 | 68.63 |
| 24 | 3.684 | 74.90 |
| 26 | 3.718 | 80.14 |
| 28 | 3.760 | 87.93 |
| 30 | 3.797 | 95.74 |
| all | 3.848 | 115.47 |

A complete set of bands would give about the cell's 212 electrons, so 97 are missing, all in transitions above 22.95 eV. One electron's strength at the energy ΔE adds (4π e² ħ²/mV)/ΔE² = 3.98 eV²/ΔE² to the static permittivity. So the permittivity here is too low, by at most 97 × 3.98/22.95² = 0.73, and by less as far as those transitions lie higher.

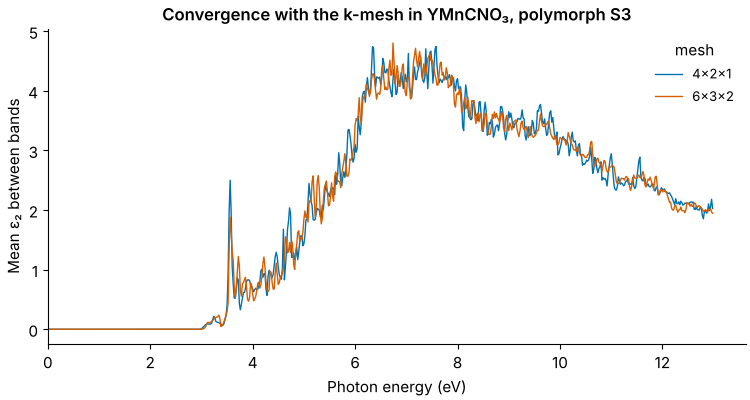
The mean ε₂ of transitions between bands on each k-mesh, as calculated, with no shift and no further smoothing.

#### The gap

The band edges were sought on the finer mesh and in a further run at the held density, at Γ and at the points where the band edges lay without a U. These are VASP's levels in eV round the gap, where the edges and the least direct gap lie.

```
 spin component 2
 k-point    14 :       0.5000    0.0000    0.5000
  band No.  band energies     occupation
    105       4.1527      1.00000
    106       4.4009      1.00000
    107       7.5328      0.00000
    108       7.6902      0.00000
 spin component 2
 k-point     1 :       0.0000    0.0000    0.0000
  band No.  band energies     occupation
    105       3.7110      1.00000
    106       4.2134      1.00000
    107       7.2020      0.00000
    108       7.7836      0.00000
```

So r²SCAN+rVV10+U has the valence top at (0.5, 0, 0.5), spin 2 and the conduction bottom at Γ, spin 2, and its gap is 7.2020 − 4.4009 = 2.801 eV. The least direct gap is 2.989 eV, at Γ, spin 2.

A semilocal functional tends to make gaps too narrow, so the levels were calculated again in the hybrid HSE06, with no U. A gap needs fewer k-points than a spectrum does. It was run at 500 eV on a 4×2×1 mesh, with the points where the band edges lay without a U added at no weight where the mesh lacks them. r²SCAN+U was run first with the same settings and no rVV10, to give the starting orbitals and a gap to compare with.

```
 spin component 1
 k-point     1 :       0.0000    0.0000    0.0000
  band No.  band energies     occupation
    105       3.7232      1.00000
    106       4.2231      1.00000
    107       7.2810      0.00000
    108       7.8330      0.00000
 k-point     2 :       0.2500    0.0000    0.0000
  band No.  band energies     occupation
    105       3.9822      1.00000
    106       4.2877      1.00000
    107       7.5988      0.00000
    108       7.8557      0.00000
 k-point     3 :       0.5000    0.0000    0.0000
  band No.  band energies     occupation
    105       4.1654      1.00000
    106       4.4036      1.00000
    107       7.6294      0.00000
    108       7.7214      0.00000
 k-point     4 :       0.0000    0.5000    0.0000
  band No.  band energies     occupation
    105       3.8321      1.00000
    106       4.3833      1.00000
    107       7.5322      0.00000
    108       7.9916      0.00000
 k-point     5 :       0.2500    0.5000    0.0000
  band No.  band energies     occupation
    105       4.0399      1.00000
    106       4.3504      1.00000
    107       7.6527      0.00000
    108       7.9110      0.00000
 k-point     6 :       0.5000    0.5000    0.0000
  band No.  band energies     occupation
    105       4.1441      1.00000
    106       4.3562      1.00000
    107       7.8313      0.00000
    108       7.9244      0.00000
 k-point     7 :       0.0000    0.5000    0.5000
  band No.  band energies     occupation
    105       3.8492      1.00000
    106       4.3710      1.00000
    107       7.5442      0.00000
    108       7.9679      0.00000
 spin component 2
 k-point     1 :       0.0000    0.0000    0.0000
  band No.  band energies     occupation
    105       3.7235      1.00000
    106       4.2294      1.00000
    107       7.2781      0.00000
    108       7.8290      0.00000
 k-point     2 :       0.2500    0.0000    0.0000
  band No.  band energies     occupation
    105       3.9839      1.00000
    106       4.2935      1.00000
    107       7.5966      0.00000
    108       7.8549      0.00000
 k-point     3 :       0.5000    0.0000    0.0000
  band No.  band energies     occupation
    105       4.1676      1.00000
    106       4.4087      1.00000
    107       7.6291      0.00000
    108       7.7223      0.00000
 k-point     4 :       0.0000    0.5000    0.0000
  band No.  band energies     occupation
    105       3.8320      1.00000
    106       4.3888      1.00000
    107       7.5255      0.00000
    108       7.9886      0.00000
 k-point     5 :       0.2500    0.5000    0.0000
  band No.  band energies     occupation
    105       4.0414      1.00000
    106       4.3559      1.00000
    107       7.6498      0.00000
    108       7.9096      0.00000
 k-point     6 :       0.5000    0.5000    0.0000
  band No.  band energies     occupation
    105       4.1463      1.00000
    106       4.3618      1.00000
    107       7.8313      0.00000
    108       7.9220      0.00000
 k-point     7 :       0.0000    0.5000    0.5000
  band No.  band energies     occupation
    105       3.8489      1.00000
    106       4.3766      1.00000
    107       7.5375      0.00000
    108       7.9651      0.00000
```

Its gap is 7.2781 − 4.4087 = 2.869 eV, and its least direct gap among these few points 3.049 eV. The hybrid then took these settings and cycles.

```
ENCUT = 500
NBANDS = 132
ISPIN = 2
GGA = PE
LHFCALC = True
HFSCREEN = 0.20787
PRECFOCK = Fast
```

```
       N       E                     dE             d eps       ncg     rms          rms(c)
DAV:   1    -0.308576982776E+03   -0.30858E+03   -0.29224E+00  5712   0.131E+01    0.368E+00
DAV:   2    -0.308615762909E+03   -0.38780E-01   -0.25269E-01  7096   0.476E+00    0.271E+00
DAV:   3    -0.308614753601E+03    0.10093E-02   -0.32870E-02  7024   0.180E+00    0.208E+00
DAV:   4    -0.308612359281E+03    0.23943E-02   -0.29773E-03  3772   0.869E-01    0.155E+00
DAV:   5    -0.308611163470E+03    0.11958E-02   -0.36507E-03  4220   0.538E-01    0.113E+00
DAV:   6    -0.308610692101E+03    0.47137E-03   -0.18935E-03  3404   0.543E-01    0.841E-01
DAV:   7    -0.308610515876E+03    0.17623E-03   -0.14751E-03  3348   0.404E-01
   1 F= -.30861052E+03 E0= -.30861052E+03  d E =-.143273E-27  mag=    -0.0000
```

These are its levels at every point that was run.

```
 spin component 1
 k-point     1 :       0.0000    0.0000    0.0000
  band No.  band energies     occupation
    105       3.0212      1.00000
    106       3.5126      1.00000
    107       7.5695      0.00000
    108       8.1665      0.00000
 k-point     2 :       0.2500    0.0000    0.0000
  band No.  band energies     occupation
    105       3.2937      1.00000
    106       3.5927      1.00000
    107       7.9064      0.00000
    108       8.2003      0.00000
 k-point     3 :       0.5000    0.0000    0.0000
  band No.  band energies     occupation
    105       3.4850      1.00000
    106       3.7269      1.00000
    107       7.9331      0.00000
    108       8.0298      0.00000
 k-point     4 :       0.0000    0.5000    0.0000
  band No.  band energies     occupation
    105       3.1543      1.00000
    106       3.6975      1.00000
    107       7.8264      0.00000
    108       8.2806      0.00000
 k-point     5 :       0.2500    0.5000    0.0000
  band No.  band energies     occupation
    105       3.3599      1.00000
    106       3.6637      1.00000
    107       7.9788      0.00000
    108       8.2648      0.00000
 k-point     6 :       0.5000    0.5000    0.0000
  band No.  band energies     occupation
    105       3.4620      1.00000
    106       3.6716      1.00000
    107       8.1925      0.00000
    108       8.2683      0.00000
 k-point     7 :       0.0000    0.5000    0.5000
  band No.  band energies     occupation
    105       3.1714      1.00000
    106       3.6848      1.00000
    107       7.8386      0.00000
    108       8.2612      0.00000
 spin component 2
 k-point     1 :       0.0000    0.0000    0.0000
  band No.  band energies     occupation
    105       3.0217      1.00000
    106       3.5190      1.00000
    107       7.5662      0.00000
    108       8.1626      0.00000
 k-point     2 :       0.2500    0.0000    0.0000
  band No.  band energies     occupation
    105       3.2957      1.00000
    106       3.5985      1.00000
    107       7.9037      0.00000
    108       8.1992      0.00000
 k-point     3 :       0.5000    0.0000    0.0000
  band No.  band energies     occupation
    105       3.4874      1.00000
    106       3.7319      1.00000
    107       7.9322      0.00000
    108       8.0308      0.00000
 k-point     4 :       0.0000    0.5000    0.0000
  band No.  band energies     occupation
    105       3.1545      1.00000
    106       3.7029      1.00000
    107       7.8192      0.00000
    108       8.2766      0.00000
 k-point     5 :       0.2500    0.5000    0.0000
  band No.  band energies     occupation
    105       3.3615      1.00000
    106       3.6692      1.00000
    107       7.9751      0.00000
    108       8.2632      0.00000
 k-point     6 :       0.5000    0.5000    0.0000
  band No.  band energies     occupation
    105       3.4644      1.00000
    106       3.6773      1.00000
    107       8.1918      0.00000
    108       8.2657      0.00000
 k-point     7 :       0.0000    0.5000    0.5000
  band No.  band energies     occupation
    105       3.1712      1.00000
    106       3.6903      1.00000
    107       7.8313      0.00000
    108       8.2578      0.00000
```

The valence top lies at (0.5, 0, 0) in spin 2 and the conduction bottom at Γ in spin 2, so the gap is 7.5662 − 3.7319 = 3.834 eV. Among these points the least direct gap is 4.047 eV, at Γ. At the same settings the hybrid thus changes the gap by +0.965 eV. Those settings, with no rVV10, a lower cutoff and fewer points, take the gap from r²SCAN+rVV10+U's 2.801 to 2.869 eV, which no error bar here covers. Against the gap of the spectrum's own bands, HSE06's lies 3.8343 − 2.8011 = 1.0332 eV higher. Moving all their empty levels up by that puts their least direct gap at 2.989 + 1.033 = 4.02 eV.

These are the gaps within each spin, from the levels of those two runs.

| Spin | r²SCAN+U (eV) | HSE06 (eV) | Change |
| --- | --- | --- | --- |
| 1 | 2.877 | 3.843 | +0.966 |
| 2 | 2.869 | 3.834 | +0.965 |

For an error bar both were run again on a 3×2×1 mesh. First r²SCAN+U, then HSE06:

```
 spin component 2
 k-point     3 :       0.0000    0.5000    0.0000
  band No.  band energies     occupation
    105       3.8318      1.00000
    106       4.3874      1.00000
    107       7.5257      0.00000
    108       7.9880      0.00000
 spin component 2
 k-point     1 :       0.0000    0.0000    0.0000
  band No.  band energies     occupation
    105       3.7230      1.00000
    106       4.2278      1.00000
    107       7.2784      0.00000
    108       7.8294      0.00000
```

```
 spin component 2
 k-point     3 :       0.0000    0.5000    0.0000
  band No.  band energies     occupation
    105       3.1552      1.00000
    106       3.7038      1.00000
    107       7.8204      0.00000
    108       8.2793      0.00000
 spin component 2
 k-point     1 :       0.0000    0.0000    0.0000
  band No.  band energies     occupation
    105       3.0225      1.00000
    106       3.5197      1.00000
    107       7.5679      0.00000
    108       8.1639      0.00000
```

Here the gaps are 7.2784 − 4.3874 = 2.891 eV and 7.5679 − 3.7038 = 3.864 eV, so the hybrid's change is +0.973 eV. HSE06's gaps on the two meshes differ by |3.8343 − 3.8641| = 0.0298 eV.

Spin–orbit coupling was left out, since without a U no p, d or f shell of arsenic or a heavier element makes up 5% of either band edge.

#### Which transitions are allowed

A transition's oscillator strength along an axis is f = ΔE |r|² / (ħ²/2m), with r the dipole between its two states, read from VASP's file WAVEDER. It is added up over degenerate levels, for one spin. ħ²/2m is 3.810 eV Å². Here and below, physical constants are CODATA's. V1 is the highest filled band and C1 the lowest empty one. Here a transition counts as allowed if f reaches 0.05 along some axis, as forbidden if it stays under 0.001, and as weak in between. These are the lowest at the points of the further run, among those from at most the 11 highest filled bands to at most the 7 lowest empty ones, with r²SCAN+rVV10+U's own energies.

At Γ:

| ΔE (eV) | Spin | From | To | r² along x, y, z (Å²) | f along x | f along y | f along z | Kind |
| --- | --- | --- | --- | --- | --- | --- | --- | --- |
| 2.989 | 2 | V1 (Mn d 59% and O p 31%) | C1 (Mn d 42% and O s 13%) | 0.0080, 0.0001, 0.0367 | 0.0063 | 0.0001 | 0.0288 | weak |
| 2.997 | 1 | V1 (Mn d 59% and O p 31%) | C1 (Mn d 41% and O s 13%) | 0.0080, 0.0001, 0.0365 | 0.0063 | 0.0001 | 0.0287 | weak |
| 3.491 | 2 | V2 (Mn d 55% and O p 31%) | C1 (Mn d 42% and O s 13%) | 0.0058, 0.0272, 0.0622 | 0.0053 | 0.0249 | 0.0570 | allowed |
| 3.494 | 1 | V2 (Mn d 55% and O p 31%) | C1 (Mn d 41% and O s 13%) | 0.0059, 0.0268, 0.0612 | 0.0054 | 0.0246 | 0.0561 | allowed |
| 3.570 | 2 | V1 (Mn d 59% and O p 31%) | C2 (Mn d 51%, O p 13% and C p 11%) | 0.0015, 0.0098, 0.0018 | 0.0014 | 0.0092 | 0.0017 | weak |
| 3.580 | 1 | V1 (Mn d 59% and O p 31%) | C2 (Mn d 51%, O p 13% and C p 11%) | 0.0014, 0.0098, 0.0017 | 0.0013 | 0.0092 | 0.0016 | weak |
| 3.701 | 2 | V1 (Mn d 59% and O p 31%) | C3 (Mn d 56%, C p 10% and O p 10%) | 0.0158, 0.0089, 0.0050 | 0.0154 | 0.0087 | 0.0048 | weak |
| 3.708 | 1 | V1 (Mn d 59% and O p 31%) | C3 (Mn d 56%, C p 10% and O p 10%) | 0.0155, 0.0089, 0.0050 | 0.0151 | 0.0087 | 0.0048 | weak |
| 3.993 | 2 | V3 (Mn d 60% and O p 32%) | C1 (Mn d 42% and O s 13%) | 0.0129, 0.0004, 0.0005 | 0.0135 | 0.0004 | 0.0005 | weak |
| 4.003 | 1 | V3 (Mn d 60% and O p 32%) | C1 (Mn d 41% and O s 13%) | 0.0125, 0.0004, 0.0005 | 0.0132 | 0.0004 | 0.0006 | weak |
| 4.012 | 2 | V1 (Mn d 59% and O p 31%) | C4 (Mn d 34%, Y d 20%, C p 17% and O p 13%) | 0.0102, 0.0128, 0.0000 | 0.0107 | 0.0134 | 0.0000 | weak |
| 4.019 | 1 | V1 (Mn d 59% and O p 31%) | C4 (Mn d 34%, Y d 20%, C p 17% and O p 13%) | 0.0099, 0.0126, 0.0000 | 0.0105 | 0.0133 | 0.0000 | weak |

At (0, 0.5, 0.5):

| ΔE (eV) | Spin | From | To | r² along x, y, z (Å²) | f along x | f along y | f along z | Kind |
| --- | --- | --- | --- | --- | --- | --- | --- | --- |
| 3.116 | 2 | V1 (Mn d 57% and O p 30%) | C1 (Mn d 60% and O p 15%) | 0.0006, 0.0059, 0.0220 | 0.0005 | 0.0048 | 0.0180 | weak |
| 3.128 | 1 | V1 (Mn d 57% and O p 30%) | C1 (Mn d 59% and O p 15%) | 0.0006, 0.0059, 0.0220 | 0.0004 | 0.0049 | 0.0181 | weak |
| 3.559 | 2 | V1 (Mn d 57% and O p 30%) | C2 (Mn d 28%, Y d 21% and C p 19%) | 0.0295, 0.2345, 0.0117 | 0.0276 | 0.2190 | 0.0109 | allowed |
| 3.567 | 1 | V1 (Mn d 57% and O p 30%) | C2 (Mn d 28%, Y d 21% and C p 19%) | 0.0281, 0.2292, 0.0115 | 0.0263 | 0.2146 | 0.0108 | allowed |
| 3.640 | 2 | V2 (Mn d 54% and O p 29%) | C1 (Mn d 60% and O p 15%) | 0.0336, 0.1943, 0.0571 | 0.0321 | 0.1856 | 0.0546 | allowed |
| 3.646 | 1 | V2 (Mn d 54% and O p 29%) | C1 (Mn d 59% and O p 15%) | 0.0336, 0.1946, 0.0565 | 0.0322 | 0.1862 | 0.0541 | allowed |
| 3.665 | 2 | V1 (Mn d 57% and O p 30%) | C3 (Mn d 44%, Y d 23% and C p 16%) | 0.0048, 0.0003, 0.0002 | 0.0046 | 0.0003 | 0.0002 | weak |
| 3.671 | 1 | V1 (Mn d 57% and O p 30%) | C3 (Mn d 44%, Y d 23% and C p 17%) | 0.0048, 0.0004, 0.0002 | 0.0047 | 0.0004 | 0.0002 | weak |
| 3.741 | 2 | V1 (Mn d 57% and O p 30%) | C4 (Mn d 36%, Y d 20% and C p 17%) | 0.0001, 0.1447, 0.0055 | 0.0001 | 0.1421 | 0.0054 | allowed |
| 3.748 | 1 | V1 (Mn d 57% and O p 30%) | C4 (Mn d 36%, Y d 19% and C p 17%) | 0.0001, 0.1491, 0.0051 | 0.0001 | 0.1467 | 0.0050 | allowed |
| 3.827 | 2 | V1 (Mn d 57% and O p 30%) | C5 (Mn d 48% and Y d 22%) | 0.0001, 0.0000, 0.0000 | 0.0001 | 0.0000 | 0.0000 | forbidden |
| 3.832 | 1 | V1 (Mn d 57% and O p 30%) | C5 (Mn d 48% and Y d 22%) | 0.0001, 0.0000, 0.0000 | 0.0001 | 0.0001 | 0.0000 | forbidden |

The lowest transition, at Γ, goes from Mn d 59% and O p 31% to Mn d 42% and O s 13%. It is weak, with f = 0.029 along z. The lowest allowed one at the points listed lies 0.502 eV higher, at Γ.

#### The spectrum

These are rows of VASP's imaginary part, every 0.1 eV and then every 0.5, on the 6×3×2 mesh, from just under the gap, before any shift.

```
  frequency dependent IMAGINARY DIELECTRIC FUNCTION (independent particle, no local field effects) density-density
     E(ev)      X         Y         Z        XY        YZ        ZX
    2.700000    0.000000    0.000000    0.000000    0.000000    0.000000    0.000000
    2.800000    0.000000    0.000000    0.000000    0.000000    0.000000    0.000000
    2.900000    0.000000    0.000000    0.000000    0.000000    0.000000    0.000000
    3.000000    0.000093    0.000183    0.000507   -0.000007    0.000187   -0.000136
    3.100000    0.027262    0.073193    0.171463   -0.002005    0.076661   -0.006236
    3.200000    0.033714    0.160665    0.203949    0.003267    0.133925    0.002839
    3.300000    0.041885    0.377844    0.189775   -0.003386    0.213789   -0.002765
    3.400000    0.017040    0.083579    0.063474    0.000585    0.013849    0.002304
    3.500000    0.202411    0.445673    0.265348    0.012881   -0.066292   -0.009395
    3.600000    1.322998    1.919998    0.575515    0.133180   -0.731279   -0.083258
    3.700000    0.582892    1.996960    0.220187    0.122239   -0.254893   -0.008612
    3.800000    0.304097    1.867929    0.165012   -0.044791   -0.181321    0.003423
    3.900000    0.243580    0.990011    0.176539    0.012741   -0.065304   -0.005513
    4.000000    0.479461    0.930118    0.357143   -0.009129   -0.094109    0.005224
    4.100000    0.643478    1.188973    0.540558   -0.017807   -0.240386    0.010750
    4.200000    0.566440    2.373411    0.472570    0.010302   -0.413600    0.008133
    4.300000    0.405618    1.062268    0.406342   -0.022334   -0.248654    0.009214
    4.400000    0.412361    1.096896    0.494349    0.008523   -0.250260    0.009744
    4.500000    0.378057    1.408882    0.472908   -0.005884   -0.238238   -0.010144
    4.600000    1.046172    1.334863    0.739233   -0.026657   -0.316778    0.010653
    4.700000    1.003865    1.896645    0.972856   -0.038158   -0.300865    0.017556
    4.800000    1.091843    1.201370    0.927836    0.009531   -0.282766    0.003543
    4.900000    1.349995    2.146707    1.435478    0.013472   -0.493876    0.022641
    5.000000    1.532129    2.693700    1.346032   -0.025622   -0.404684    0.003561
    5.100000    1.598773    3.515873    1.411814    0.107233   -0.142403   -0.025417
    5.200000    1.551898    3.782907    1.383771   -0.242111   -0.125601   -0.029427
    5.300000    1.632244    4.182941    1.303346   -0.015465   -0.185842   -0.008592
    5.400000    1.672307    3.863989    1.583576    0.027755   -0.489003   -0.006285
    5.500000    1.487048    3.642699    1.164970    0.007657   -0.281523    0.001631
    5.600000    1.605344    4.753078    1.479442   -0.035557   -0.736770   -0.027414
    5.700000    1.495795    4.249048    1.744887    0.013570   -0.749944   -0.005668
    5.800000    1.896171    4.968698    2.073501   -0.004157   -0.847347    0.020355
    5.900000    1.930941    4.794973    1.924540    0.010879   -0.835254    0.003661
    6.000000    2.024990    6.142650    2.309308    0.023582   -1.123690   -0.027229
    6.100000    1.995597    6.232582    2.440461    0.027185   -1.038291   -0.001568
    6.200000    2.254365    6.887289    2.763784    0.048149   -1.575309    0.005656
    6.300000    2.209490    7.110409    2.636920    0.004992   -1.532869    0.005875
    6.400000    2.301076    6.807866    2.852134   -0.048783   -1.412953    0.010644
    6.500000    2.223376    6.420907    3.337427   -0.039484   -1.345250    0.037685
    6.600000    2.371477    6.344004    3.494598   -0.014890   -1.500284    0.030016
    6.700000    2.528951    6.342072    3.818395   -0.023436   -1.317447   -0.026352
    6.800000    2.613461    6.059283    3.790136    0.013450   -1.334058    0.023576
    6.900000    3.172320    5.674852    3.625260   -0.011861   -1.146709   -0.003312
    7.000000    2.894173    5.155026    3.631860   -0.000473   -1.094251    0.012395
    7.100000    2.860074    4.926555    3.768325   -0.018446   -0.715749   -0.040081
    7.200000    2.977671    6.197547    4.416255   -0.017082   -1.305946    0.003341
    7.300000    3.330420    5.543391    4.322432    0.032978   -1.121476    0.021095
    7.400000    3.456694    5.572660    4.324857    0.007458   -0.870460   -0.000933
    7.500000    3.590205    5.697790    4.298823   -0.019853   -1.012542    0.028227
    7.600000    3.167223    4.949062    4.143233   -0.016698   -0.959845   -0.008836
    7.700000    3.278817    5.232667    4.144988    0.029866   -0.744661    0.010766
    7.800000    3.432444    5.356712    4.219451   -0.013495   -0.779500    0.016476
    7.900000    3.249140    5.284504    4.281489   -0.009193   -0.444531    0.015667
    8.000000    3.268602    4.587375    4.106112    0.002150   -0.439033    0.030228
    8.100000    2.926229    4.072957    4.029826   -0.002278   -0.314605    0.006841
    8.200000    3.379884    4.484290    4.050223   -0.022616   -0.536071    0.031030
    8.300000    3.109112    4.143391    4.146712    0.000669   -0.519871   -0.003020
    8.400000    3.217471    3.690834    3.994775    0.005644   -0.118576   -0.005896
    8.500000    2.881749    3.397234    3.656635    0.003598   -0.099344    0.007447
    8.600000    2.833364    3.287221    3.692474    0.021440   -0.128279   -0.001459
    8.700000    3.421353    3.319791    3.863359   -0.025087    0.011393    0.007051
    8.800000    3.423945    3.316374    3.868075   -0.000039    0.057906   -0.009455
    8.900000    3.204495    3.138882    3.774860    0.007275    0.018420    0.002420
    9.000000    3.272018    2.948313    3.710561    0.015104    0.083352   -0.001325
    9.100000    3.521530    3.185405    3.834093   -0.000805    0.057119    0.023597
    9.200000    3.083266    2.873955    3.717963   -0.008761    0.175935   -0.006375
    9.300000    3.396884    2.930782    3.703567   -0.013147    0.189382   -0.032203
    9.400000    3.034655    2.986951    3.809975    0.006670    0.274022    0.008606
    9.500000    3.172034    2.941128    3.662756   -0.001348    0.244459    0.010487
    9.600000    3.587321    3.113118    3.590169    0.013634    0.091847   -0.013072
    9.700000    3.673134    2.972965    3.569120   -0.000511    0.109801   -0.009148
    9.800000    3.466351    3.038462    3.634104   -0.005013    0.240056    0.012634
    9.900000    3.555485    2.795056    3.429400    0.009718    0.248282    0.000209
   10.000000    3.421549    2.896881    3.378606    0.014427    0.234452   -0.018387
   10.100000    3.355856    2.860890    3.213441    0.003640    0.253493    0.021497
   10.200000    3.453290    2.898560    3.193405    0.012206    0.104157    0.013316
   10.300000    3.205956    2.829688    3.087120    0.002593    0.040768   -0.008129
   10.400000    3.115712    2.640811    2.986245    0.007525   -0.098894   -0.011949
   10.500000    3.097903    2.496133    3.136156   -0.005061   -0.070626   -0.014228
   10.600000    3.471808    2.792728    3.186434   -0.001983    0.019213   -0.017329
   10.700000    3.191832    2.455368    2.694926   -0.009867    0.207900   -0.014269
   10.800000    3.171031    2.597827    2.712552    0.007035    0.165368   -0.014087
   10.900000    2.910097    2.417681    2.753190    0.002920    0.231515   -0.000248
   11.000000    3.151994    2.411082    2.616912    0.004165    0.133020   -0.008708
   11.100000    2.715475    2.232618    2.482840   -0.009050    0.066271    0.010191
   11.200000    2.818187    2.141253    2.672607    0.009068    0.202078    0.006955
   11.300000    2.823723    2.260432    2.613870    0.013174    0.279561   -0.014239
   11.400000    2.899408    2.075330    2.266446   -0.011996    0.347866    0.003419
   11.500000    3.037507    2.107508    2.525723   -0.013305    0.529792   -0.010577
   11.600000    3.458914    2.149063    2.166735   -0.013501    0.363792   -0.010529
   11.700000    3.004955    2.101533    2.251001   -0.013716    0.320654    0.004788
   11.800000    3.040132    2.015628    2.230962   -0.007906    0.308338   -0.002768
   11.900000    2.986298    2.002518    2.237375    0.001148    0.306263    0.006601
   12.000000    2.953026    1.874456    2.053200    0.016309    0.184127   -0.017351
   12.100000    2.812897    1.861240    2.074103   -0.019728    0.238404    0.006361
   12.200000    2.504396    1.675370    1.843863    0.011149    0.144439   -0.001927
   12.300000    2.367247    1.680199    1.804163   -0.004476    0.073193    0.000295
   12.400000    2.302079    1.808661    1.865749   -0.004621    0.114358   -0.007100
   12.500000    2.563610    1.759069    2.025267    0.000358    0.123074    0.007107
   12.600000    2.279889    1.758302    2.128061   -0.002403   -0.098082    0.007144
   12.700000    2.365326    1.840434    1.998722   -0.001456   -0.033301   -0.009782
   12.800000    2.216556    1.785511    1.939054    0.002193    0.018180   -0.004053
   12.900000    2.266616    1.725490    2.048352    0.005737   -0.031629    0.000403
   13.000000    2.072516    1.663490    1.797353    0.003595   -0.066652   -0.003011
   13.500000    2.018808    1.402475    1.559636    0.004232    0.043674    0.003358
   14.000000    1.585928    1.373689    1.548072   -0.026336    0.072546   -0.030543
   14.500000    1.470143    1.145432    1.509591   -0.001052    0.012204    0.005111
   15.000000    1.376053    1.089399    1.352237    0.003684    0.141351    0.005001
   15.500000    1.305281    1.196831    1.344158    0.004906    0.075096   -0.001781
   16.000000    1.173600    1.236565    1.326272    0.001781    0.112339   -0.003616
   16.500000    1.231289    1.356827    1.353635   -0.006413    0.022796   -0.011476
   17.000000    1.301548    1.267631    1.401148   -0.003608    0.137086   -0.010521
   17.500000    1.188007    1.137027    1.406878   -0.003683    0.064221   -0.003310
   18.000000    1.326806    1.340238    1.406546   -0.000078    0.087998    0.004039
   18.500000    1.259749    1.431123    1.418031    0.014250    0.091775   -0.005710
   19.000000    1.312976    1.490012    1.379305   -0.003109   -0.027232    0.003630
   19.500000    1.198079    1.561830    1.396505   -0.005273   -0.093536    0.006351
   20.000000    1.085369    1.407471    1.461992   -0.002753   -0.131391    0.005808
   20.500000    0.975407    1.227297    1.170372    0.002333   -0.034528    0.001989
   21.000000    0.961578    1.353628    1.114545   -0.001444   -0.047349    0.003736
   21.500000    0.878519    1.074854    0.949433   -0.000420   -0.031150    0.000877
   22.000000    0.907632    0.950197    0.950322    0.005256   -0.001253   -0.000330
   22.500000    0.844212    1.014051    0.907889   -0.001968   -0.012000    0.000705
```

Every transition under 30 eV was moved up by the 1.033 eV that brings the gap to HSE06's, with its dipole kept, and ε₁ was found again. That takes the mean static permittivity from 3.85 to 3.54, with principal values from 3.22 to 4.12.

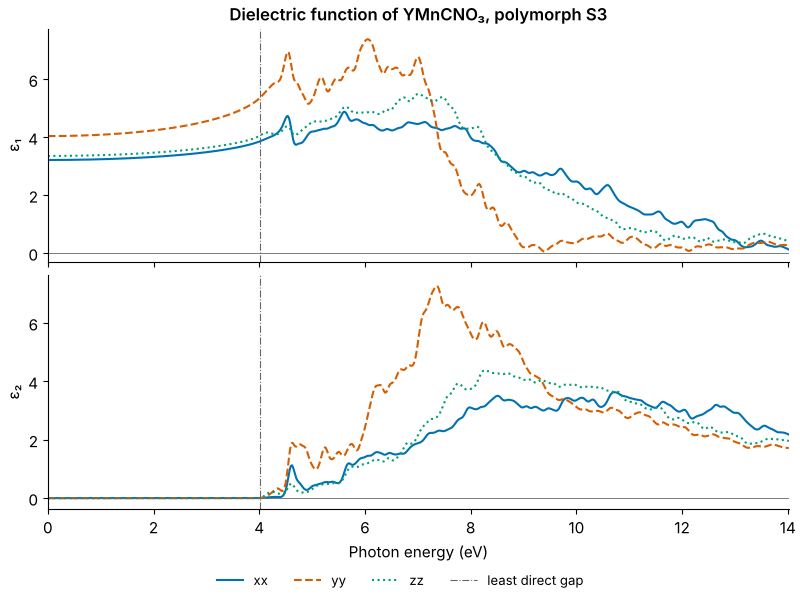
The real (top) and imaginary (bottom) diagonal parts of the dielectric tensor from independent transitions in r²SCAN+rVV10+U, moved up by 1.03 eV to HSE06's gap, smoothed by 0.05 eV.

The table gives the tensor that results, in the axes above, each value as a mean over 0.02 eV. The complex index is n + ik = √ε, the absorption coefficient is α = 4πk/λ, and the reflectance face on is |(√ε − 1)/(√ε + 1)|². In the table n, k and α are those of the mean of the tensor's diagonal, and R is the mean over its three principal polarisations.

| Energy (eV) | ε₁ xx | ε₁ yy | ε₁ zz | ε₁ xy | ε₁ xz | ε₁ yz | ε₂ xx | ε₂ yy | ε₂ zz | ε₂ xy | ε₂ xz | ε₂ yz | n | k | α (1/µm) | R (%) |
| --- | --- | --- | --- | --- | --- | --- | --- | --- | --- | --- | --- | --- | --- | --- | --- | --- |
| 0.0 | 3.22 | 4.04 | 3.36 | 0.00 | 0.00 | -0.25 | 0.00 | 0.00 | 0.00 | 0.00 | 0.00 | 0.00 | 1.881 | 0.000 | 0.00 | 9.3 |
| 0.5 | 3.22 | 4.05 | 3.36 | 0.00 | 0.00 | -0.25 | 0.00 | 0.00 | 0.00 | 0.00 | 0.00 | 0.00 | 1.883 | 0.000 | 0.00 | 9.3 |
| 1.0 | 3.24 | 4.09 | 3.38 | 0.00 | 0.00 | -0.25 | 0.00 | 0.00 | 0.00 | 0.00 | 0.00 | 0.00 | 1.890 | 0.000 | 0.00 | 9.4 |
| 1.5 | 3.27 | 4.15 | 3.42 | 0.00 | 0.00 | -0.26 | 0.00 | 0.00 | 0.00 | 0.00 | 0.00 | 0.00 | 1.901 | 0.000 | 0.00 | 9.6 |
| 2.0 | 3.32 | 4.24 | 3.47 | 0.00 | 0.00 | -0.27 | 0.00 | 0.00 | 0.00 | 0.00 | 0.00 | 0.00 | 1.917 | 0.000 | 0.00 | 9.8 |
| 2.5 | 3.39 | 4.37 | 3.54 | 0.00 | 0.00 | -0.29 | 0.00 | 0.00 | 0.00 | 0.00 | 0.00 | 0.00 | 1.941 | 0.000 | 0.00 | 10.2 |
| 3.0 | 3.49 | 4.55 | 3.64 | 0.00 | 0.00 | -0.31 | 0.00 | 0.00 | 0.00 | 0.00 | 0.00 | 0.00 | 1.973 | 0.000 | 0.00 | 10.6 |
| 3.1 | 3.51 | 4.60 | 3.66 | 0.00 | 0.00 | -0.32 | 0.00 | 0.00 | 0.00 | 0.00 | 0.00 | 0.00 | 1.981 | 0.000 | 0.00 | 10.8 |
| 3.2 | 3.53 | 4.65 | 3.69 | 0.00 | 0.00 | -0.32 | 0.00 | 0.00 | 0.00 | 0.00 | 0.00 | 0.00 | 1.989 | 0.000 | 0.00 | 10.9 |
| 3.3 | 3.56 | 4.70 | 3.72 | 0.00 | 0.00 | -0.33 | 0.00 | 0.00 | 0.00 | 0.00 | 0.00 | 0.00 | 1.998 | 0.000 | 0.00 | 11.0 |
| 3.4 | 3.59 | 4.76 | 3.75 | 0.00 | 0.00 | -0.34 | 0.00 | 0.00 | 0.00 | 0.00 | 0.00 | 0.00 | 2.008 | 0.000 | 0.00 | 11.2 |
| 3.5 | 3.62 | 4.83 | 3.78 | 0.00 | 0.00 | -0.35 | 0.00 | 0.00 | 0.00 | 0.00 | 0.00 | 0.00 | 2.019 | 0.000 | 0.00 | 11.3 |
| 3.6 | 3.66 | 4.90 | 3.82 | 0.00 | 0.00 | -0.35 | 0.00 | 0.00 | 0.00 | 0.00 | 0.00 | 0.00 | 2.031 | 0.000 | 0.00 | 11.5 |
| 3.7 | 3.70 | 4.99 | 3.86 | 0.00 | 0.00 | -0.36 | 0.00 | 0.00 | 0.00 | 0.00 | 0.00 | 0.00 | 2.044 | 0.000 | 0.00 | 11.7 |
| 3.8 | 3.74 | 5.08 | 3.90 | 0.00 | 0.00 | -0.37 | 0.00 | 0.00 | 0.00 | 0.00 | 0.00 | 0.00 | 2.060 | 0.000 | 0.00 | 11.9 |
| 3.9 | 3.79 | 5.19 | 3.96 | 0.00 | 0.00 | -0.38 | 0.00 | 0.00 | 0.00 | 0.00 | 0.00 | 0.00 | 2.077 | 0.000 | 0.00 | 12.1 |
| 4.0 | 3.85 | 5.33 | 4.04 | 0.00 | 0.00 | -0.38 | 0.00 | 0.00 | 0.00 | 0.00 | 0.00 | 0.00 | 2.099 | 0.000 | 0.00 | 12.5 |
| 4.1 | 3.93 | 5.53 | 4.19 | 0.00 | 0.00 | -0.35 | 0.01 | 0.02 | 0.05 | 0.00 | 0.00 | 0.02 | 2.133 | 0.006 | 0.26 | 13.0 |
| 4.2 | 3.99 | 5.72 | 4.13 | 0.00 | 0.00 | -0.40 | 0.03 | 0.12 | 0.19 | 0.00 | 0.00 | 0.11 | 2.148 | 0.026 | 1.12 | 13.2 |
| 4.3 | 4.08 | 5.91 | 4.10 | 0.00 | 0.00 | -0.51 | 0.05 | 0.31 | 0.23 | 0.00 | 0.01 | 0.21 | 2.168 | 0.045 | 1.97 | 13.4 |
| 4.4 | 4.23 | 5.79 | 4.10 | 0.01 | 0.00 | -0.82 | 0.02 | 0.28 | 0.10 | 0.00 | 0.00 | 0.12 | 2.170 | 0.031 | 1.37 | 13.4 |
| 4.5 | 4.62 | 6.73 | 4.38 | 0.01 | -0.01 | -0.88 | 0.12 | 0.27 | 0.19 | 0.01 | 0.00 | -0.02 | 2.290 | 0.043 | 1.95 | 15.1 |
| 4.6 | 4.40 | 6.48 | 4.26 | 0.00 | 0.00 | -0.78 | 1.85 | 2.80 | 0.74 | 0.00 | -0.02 | -0.88 | 2.281 | 0.394 | 18.35 | 16.2 |
| 4.7 | 3.78 | 6.12 | 4.08 | 0.06 | -0.03 | -0.33 | 0.35 | 1.25 | 0.15 | 0.05 | 0.00 | -0.17 | 2.163 | 0.135 | 6.45 | 13.5 |
| 4.8 | 3.68 | 5.27 | 4.21 | 0.04 | 0.00 | -0.36 | 0.35 | 1.33 | 0.16 | -0.05 | 0.00 | -0.18 | 2.099 | 0.147 | 7.15 | 12.7 |
| 4.9 | 4.03 | 4.91 | 4.37 | 0.02 | 0.00 | -0.31 | 0.25 | 1.98 | 0.22 | 0.01 | -0.01 | -0.32 | 2.115 | 0.193 | 9.57 | 13.4 |
| 5.0 | 4.26 | 5.33 | 4.54 | -0.01 | -0.01 | -0.49 | 0.54 | 1.39 | 0.36 | 0.03 | 0.01 | -0.06 | 2.177 | 0.176 | 8.91 | 13.9 |
| 5.1 | 4.32 | 5.92 | 4.60 | -0.02 | 0.02 | -0.61 | 0.43 | 0.90 | 0.44 | 0.00 | -0.01 | -0.20 | 2.228 | 0.132 | 6.82 | 14.5 |
| 5.2 | 4.32 | 6.37 | 4.52 | 0.01 | 0.00 | -0.61 | 0.42 | 1.56 | 0.40 | 0.01 | 0.00 | -0.30 | 2.259 | 0.175 | 9.22 | 15.0 |
| 5.3 | 4.19 | 5.21 | 4.54 | -0.01 | 0.00 | -0.33 | 0.47 | 1.31 | 0.47 | 0.01 | -0.01 | -0.37 | 2.162 | 0.173 | 9.30 | 13.8 |
| 5.4 | 4.25 | 5.74 | 4.65 | 0.01 | 0.01 | -0.56 | 0.69 | 1.41 | 0.59 | 0.00 | 0.00 | -0.14 | 2.218 | 0.201 | 11.02 | 14.5 |
| 5.5 | 4.47 | 5.88 | 4.79 | 0.00 | 0.00 | -0.56 | 0.55 | 2.07 | 0.51 | -0.01 | 0.00 | -0.22 | 2.258 | 0.231 | 12.87 | 15.3 |
| 5.6 | 4.99 | 6.12 | 5.03 | 0.01 | 0.00 | -0.59 | 0.78 | 1.31 | 0.65 | -0.03 | 0.00 | -0.32 | 2.328 | 0.197 | 11.16 | 16.1 |
| 5.7 | 4.44 | 6.31 | 4.89 | -0.04 | 0.02 | -0.40 | 1.41 | 1.70 | 1.13 | 0.10 | -0.05 | -0.58 | 2.304 | 0.307 | 17.73 | 16.2 |
| 5.8 | 4.68 | 6.07 | 4.80 | 0.03 | 0.00 | -0.47 | 1.34 | 1.81 | 1.25 | -0.02 | 0.00 | -0.38 | 2.299 | 0.318 | 18.71 | 16.2 |
| 5.9 | 4.66 | 7.15 | 4.99 | -0.01 | 0.02 | -0.58 | 1.50 | 1.88 | 1.09 | 0.02 | 0.03 | -0.31 | 2.387 | 0.312 | 18.66 | 17.2 |
| 6.0 | 4.54 | 7.35 | 4.92 | 0.01 | -0.01 | -0.44 | 1.35 | 2.27 | 1.04 | -0.01 | 0.00 | -0.38 | 2.390 | 0.325 | 19.74 | 17.2 |
| 6.1 | 4.36 | 7.29 | 4.87 | 0.05 | -0.01 | -0.34 | 1.31 | 3.26 | 1.08 | -0.01 | 0.00 | -0.30 | 2.380 | 0.396 | 24.47 | 17.4 |
| 6.2 | 4.46 | 6.81 | 4.86 | -0.08 | 0.01 | -0.37 | 1.74 | 4.42 | 1.36 | 0.04 | 0.00 | -0.23 | 2.378 | 0.528 | 33.15 | 18.3 |
| 6.3 | 4.33 | 6.68 | 4.85 | 0.00 | -0.01 | -0.76 | 1.66 | 4.52 | 1.36 | 0.01 | 0.03 | -0.08 | 2.360 | 0.532 | 33.97 | 18.1 |
| 6.4 | 4.42 | 6.65 | 5.14 | 0.01 | -0.01 | -0.89 | 1.41 | 3.25 | 1.23 | 0.00 | 0.00 | -0.28 | 2.362 | 0.416 | 26.97 | 17.4 |
| 6.5 | 4.16 | 6.00 | 4.80 | -0.01 | -0.01 | -0.73 | 1.50 | 3.97 | 1.19 | -0.03 | 0.00 | -0.33 | 2.286 | 0.486 | 32.01 | 16.9 |
| 6.6 | 4.25 | 6.36 | 5.18 | 0.00 | -0.01 | -1.02 | 1.38 | 3.93 | 1.33 | -0.04 | 0.01 | -0.53 | 2.342 | 0.472 | 31.56 | 17.4 |
| 6.7 | 4.28 | 5.93 | 5.37 | 0.01 | 0.00 | -0.85 | 1.50 | 4.40 | 1.54 | 0.01 | 0.01 | -0.74 | 2.340 | 0.530 | 36.01 | 18.0 |
| 6.8 | 4.62 | 6.33 | 5.33 | 0.00 | 0.02 | -0.77 | 1.60 | 4.58 | 2.06 | 0.02 | 0.01 | -0.92 | 2.399 | 0.573 | 39.49 | 19.0 |
| 6.9 | 4.52 | 6.28 | 5.36 | -0.01 | 0.00 | -0.84 | 1.75 | 4.23 | 1.78 | -0.02 | 0.00 | -0.65 | 2.383 | 0.543 | 37.97 | 18.5 |
| 7.0 | 4.45 | 7.05 | 5.51 | 0.01 | 0.00 | -0.95 | 1.79 | 5.12 | 2.13 | 0.00 | -0.01 | -0.98 | 2.459 | 0.613 | 43.51 | 19.8 |
| 7.1 | 4.55 | 6.22 | 5.41 | 0.03 | 0.00 | -0.68 | 1.92 | 6.64 | 2.52 | 0.01 | 0.01 | -1.26 | 2.442 | 0.756 | 54.41 | 20.9 |
| 7.2 | 4.42 | 5.83 | 5.33 | 0.01 | 0.01 | -0.81 | 2.30 | 6.70 | 2.68 | 0.02 | 0.01 | -1.47 | 2.417 | 0.805 | 58.78 | 21.1 |
| 7.3 | 4.31 | 4.82 | 5.14 | -0.03 | 0.01 | -0.30 | 2.19 | 7.03 | 2.70 | -0.02 | 0.00 | -1.58 | 2.340 | 0.848 | 62.75 | 21.1 |
| 7.4 | 4.27 | 3.57 | 5.31 | -0.04 | 0.00 | -0.10 | 2.39 | 7.52 | 2.84 | 0.00 | 0.00 | -1.45 | 2.290 | 0.928 | 69.62 | 22.0 |
| 7.5 | 4.27 | 3.54 | 5.41 | 0.01 | 0.02 | -0.01 | 2.27 | 6.31 | 3.29 | -0.05 | -0.01 | -1.38 | 2.272 | 0.871 | 66.19 | 21.2 |
| 7.6 | 4.24 | 2.86 | 4.92 | 0.01 | 0.00 | -0.04 | 2.36 | 6.57 | 3.50 | 0.01 | 0.01 | -1.42 | 2.210 | 0.938 | 72.24 | 21.5 |
| 7.7 | 4.43 | 3.16 | 5.04 | -0.02 | -0.01 | 0.18 | 2.57 | 6.69 | 4.03 | 0.02 | -0.03 | -1.64 | 2.272 | 0.975 | 76.08 | 22.5 |
| 7.8 | 4.11 | 2.06 | 4.34 | 0.03 | 0.02 | 0.54 | 2.72 | 6.47 | 3.89 | -0.01 | 0.01 | -1.47 | 2.133 | 1.023 | 80.86 | 22.3 |
| 7.9 | 4.41 | 1.91 | 4.23 | 0.01 | -0.01 | 0.53 | 2.85 | 5.81 | 3.58 | 0.02 | 0.01 | -1.05 | 2.109 | 0.967 | 77.40 | 21.7 |
| 8.0 | 3.82 | 1.71 | 4.18 | -0.01 | 0.00 | 0.57 | 3.07 | 5.47 | 3.72 | 0.01 | -0.01 | -0.99 | 2.056 | 0.995 | 80.64 | 21.5 |
| 8.1 | 3.74 | 1.94 | 4.25 | -0.02 | -0.02 | 0.50 | 3.04 | 5.37 | 3.89 | -0.01 | -0.01 | -0.70 | 2.071 | 0.989 | 81.23 | 21.3 |
| 8.2 | 3.76 | 2.45 | 4.20 | 0.02 | 0.00 | 0.22 | 3.29 | 6.21 | 4.41 | 0.00 | 0.01 | -1.13 | 2.152 | 1.078 | 89.56 | 22.7 |
| 8.3 | 3.86 | 1.39 | 3.68 | 0.04 | -0.01 | 0.59 | 3.23 | 6.06 | 4.54 | -0.01 | 0.03 | -1.22 | 2.057 | 1.121 | 94.29 | 23.2 |
| 8.4 | 3.63 | 1.61 | 3.44 | -0.01 | -0.02 | 0.68 | 3.34 | 5.38 | 4.24 | 0.01 | -0.01 | -0.98 | 2.012 | 1.074 | 91.44 | 22.1 |
| 8.5 | 3.45 | 1.17 | 3.31 | 0.01 | 0.02 | 0.64 | 3.58 | 5.96 | 4.24 | -0.02 | -0.01 | -0.89 | 1.993 | 1.152 | 99.27 | 23.2 |
| 8.6 | 3.08 | 0.81 | 3.15 | 0.00 | -0.01 | 0.75 | 3.34 | 5.14 | 4.25 | 0.00 | 0.00 | -0.91 | 1.897 | 1.119 | 97.51 | 22.3 |
| 8.7 | 3.12 | 1.19 | 3.01 | 0.03 | 0.01 | 0.92 | 3.51 | 5.46 | 4.43 | 0.00 | -0.01 | -0.76 | 1.940 | 1.151 | 101.53 | 23.0 |
| 8.8 | 3.00 | 0.84 | 2.88 | -0.03 | 0.00 | 0.85 | 3.41 | 5.24 | 4.18 | 0.02 | -0.01 | -0.65 | 1.880 | 1.138 | 101.48 | 22.6 |
| 8.9 | 2.83 | 0.65 | 2.80 | 0.00 | -0.02 | 1.07 | 3.18 | 5.08 | 4.17 | 0.00 | -0.04 | -0.67 | 1.835 | 1.129 | 101.85 | 22.4 |
| 9.0 | 2.99 | 0.23 | 2.74 | 0.01 | 0.01 | 0.75 | 2.99 | 4.47 | 3.93 | 0.00 | 0.00 | -0.30 | 1.771 | 1.071 | 97.74 | 21.5 |
| 9.1 | 2.57 | 0.07 | 2.45 | 0.00 | 0.01 | 0.90 | 3.05 | 4.33 | 4.08 | -0.01 | 0.00 | -0.42 | 1.714 | 1.114 | 102.73 | 22.0 |
| 9.2 | 2.84 | 0.34 | 2.34 | -0.04 | 0.02 | 0.70 | 3.10 | 4.17 | 3.87 | -0.03 | 0.00 | -0.45 | 1.730 | 1.074 | 100.14 | 21.0 |
| 9.3 | 2.77 | 0.35 | 2.59 | 0.01 | -0.01 | 0.92 | 3.00 | 4.11 | 4.06 | 0.00 | 0.00 | -0.60 | 1.744 | 1.068 | 100.63 | 21.1 |
| 9.4 | 2.89 | 0.03 | 2.23 | -0.01 | 0.00 | 1.11 | 2.84 | 3.72 | 3.95 | 0.00 | 0.01 | -0.18 | 1.676 | 1.044 | 99.47 | 21.4 |
| 9.5 | 2.60 | 0.18 | 2.03 | 0.01 | 0.01 | 0.87 | 3.09 | 3.61 | 3.98 | -0.02 | 0.00 | -0.01 | 1.660 | 1.072 | 103.24 | 21.2 |
| 9.6 | 2.62 | 0.21 | 1.93 | 0.01 | -0.01 | 0.83 | 3.05 | 3.55 | 4.08 | 0.02 | 0.01 | -0.15 | 1.656 | 1.075 | 104.61 | 21.1 |
| 9.7 | 3.09 | 0.52 | 2.20 | -0.03 | -0.01 | 0.77 | 3.18 | 3.37 | 3.85 | -0.02 | -0.01 | 0.00 | 1.719 | 1.008 | 99.15 | 20.0 |
| 9.8 | 2.69 | 0.34 | 1.96 | 0.01 | -0.01 | 0.74 | 3.45 | 3.40 | 3.94 | 0.00 | 0.00 | 0.04 | 1.678 | 1.072 | 106.48 | 21.0 |
| 9.9 | 2.41 | 0.33 | 1.89 | 0.01 | 0.00 | 0.64 | 3.51 | 3.38 | 3.99 | 0.00 | -0.01 | 0.03 | 1.656 | 1.095 | 109.87 | 21.1 |
| 10.0 | 2.47 | 0.31 | 1.67 | 0.00 | 0.00 | 0.70 | 3.42 | 3.22 | 3.97 | 0.00 | 0.02 | -0.08 | 1.630 | 1.083 | 109.82 | 20.8 |
| 10.1 | 2.36 | 0.54 | 1.74 | 0.00 | 0.00 | 0.64 | 3.43 | 2.93 | 3.76 | -0.01 | 0.01 | 0.07 | 1.622 | 1.040 | 106.44 | 19.6 |
| 10.2 | 2.06 | 0.41 | 1.56 | -0.01 | -0.01 | 0.65 | 3.24 | 3.00 | 3.78 | 0.01 | -0.01 | 0.13 | 1.573 | 1.062 | 109.77 | 19.9 |
| 10.3 | 2.19 | 0.54 | 1.44 | 0.00 | -0.02 | 0.59 | 3.53 | 2.98 | 3.86 | -0.01 | -0.01 | 0.20 | 1.599 | 1.081 | 112.81 | 20.2 |
| 10.4 | 1.91 | 0.57 | 1.44 | 0.01 | 0.00 | 0.56 | 3.11 | 3.00 | 3.74 | 0.00 | 0.00 | 0.25 | 1.556 | 1.055 | 111.25 | 19.4 |
| 10.5 | 2.25 | 0.57 | 1.19 | 0.00 | 0.00 | 0.42 | 3.12 | 2.86 | 3.72 | 0.00 | 0.00 | 0.28 | 1.554 | 1.040 | 110.70 | 19.2 |
| 10.6 | 2.48 | 0.71 | 1.17 | 0.00 | 0.01 | 0.31 | 3.29 | 3.03 | 3.69 | -0.01 | -0.01 | 0.16 | 1.596 | 1.046 | 112.36 | 19.3 |
| 10.7 | 2.07 | 0.43 | 1.06 | 0.00 | -0.01 | 0.43 | 3.55 | 3.08 | 3.59 | -0.01 | 0.01 | 0.08 | 1.549 | 1.101 | 119.36 | 20.5 |
| 10.8 | 1.78 | 0.47 | 0.97 | 0.00 | 0.00 | 0.48 | 3.62 | 3.08 | 3.76 | 0.00 | 0.00 | 0.15 | 1.536 | 1.134 | 124.16 | 21.1 |
| 10.9 | 1.74 | 0.36 | 0.84 | 0.01 | 0.00 | 0.41 | 3.50 | 2.76 | 3.33 | 0.00 | 0.00 | 0.18 | 1.471 | 1.087 | 120.11 | 20.1 |
| 11.0 | 1.61 | 0.60 | 0.90 | 0.00 | 0.00 | 0.32 | 3.41 | 2.64 | 3.27 | 0.00 | -0.01 | 0.21 | 1.468 | 1.058 | 117.91 | 19.0 |
| 11.1 | 1.52 | 0.54 | 0.81 | 0.00 | 0.02 | 0.28 | 3.40 | 2.90 | 3.25 | 0.00 | 0.00 | 0.21 | 1.463 | 1.089 | 122.47 | 19.7 |
| 11.2 | 1.49 | 0.42 | 0.78 | 0.02 | 0.00 | 0.19 | 3.40 | 3.08 | 3.36 | 0.01 | 0.00 | 0.08 | 1.467 | 1.119 | 127.00 | 20.4 |
| 11.3 | 1.30 | 0.28 | 0.71 | 0.01 | -0.01 | 0.16 | 3.19 | 2.79 | 3.07 | 0.00 | 0.00 | 0.12 | 1.393 | 1.084 | 124.13 | 19.7 |
| 11.4 | 1.31 | 0.13 | 0.76 | 0.00 | -0.01 | 0.18 | 3.18 | 2.85 | 3.07 | 0.02 | -0.01 | -0.04 | 1.388 | 1.092 | 126.20 | 20.0 |
| 11.5 | 1.38 | 0.15 | 0.76 | 0.00 | -0.01 | 0.30 | 3.05 | 2.57 | 3.13 | -0.02 | 0.01 | -0.03 | 1.374 | 1.061 | 123.65 | 19.4 |
| 11.6 | 1.49 | 0.45 | 0.60 | 0.00 | -0.01 | 0.48 | 3.29 | 2.52 | 3.06 | 0.02 | 0.00 | -0.04 | 1.400 | 1.055 | 124.10 | 19.2 |
| 11.7 | 1.12 | 0.18 | 0.36 | 0.00 | 0.00 | 0.47 | 3.14 | 2.41 | 2.74 | 0.00 | -0.01 | 0.19 | 1.298 | 1.065 | 126.24 | 20.1 |
| 11.8 | 1.00 | 0.28 | 0.51 | 0.00 | 0.00 | 0.32 | 3.18 | 2.54 | 2.67 | 0.00 | 0.01 | 0.22 | 1.315 | 1.064 | 127.27 | 19.5 |
| 11.9 | 1.03 | 0.18 | 0.65 | 0.00 | -0.02 | 0.32 | 3.05 | 2.57 | 2.87 | 0.01 | -0.01 | 0.21 | 1.326 | 1.066 | 128.61 | 19.6 |
| 12.0 | 1.19 | 0.23 | 0.50 | -0.01 | 0.00 | 0.22 | 3.03 | 2.42 | 2.70 | 0.01 | -0.02 | 0.20 | 1.310 | 1.037 | 126.08 | 18.9 |
| 12.1 | 0.79 | -0.01 | 0.48 | 0.00 | 0.00 | 0.31 | 3.02 | 2.41 | 2.60 | -0.01 | 0.00 | 0.05 | 1.251 | 1.069 | 131.15 | 20.0 |
| 12.2 | 1.15 | 0.14 | 0.61 | 0.01 | 0.01 | 0.38 | 2.65 | 2.14 | 2.63 | -0.01 | -0.01 | 0.18 | 1.261 | 0.980 | 121.16 | 17.9 |
| 12.3 | 1.12 | 0.30 | 0.47 | 0.00 | -0.01 | 0.40 | 2.79 | 2.18 | 2.58 | 0.00 | 0.00 | 0.20 | 1.269 | 0.992 | 123.68 | 18.1 |
| 12.4 | 1.13 | 0.16 | 0.36 | 0.00 | 0.02 | 0.40 | 2.81 | 2.03 | 2.25 | -0.02 | -0.01 | 0.31 | 1.221 | 0.968 | 121.68 | 18.2 |
| 12.5 | 1.10 | 0.26 | 0.53 | -0.01 | 0.00 | 0.30 | 3.02 | 2.13 | 2.46 | 0.01 | 0.01 | 0.49 | 1.274 | 0.996 | 126.16 | 18.1 |
| 12.6 | 1.17 | 0.23 | 0.31 | 0.00 | -0.01 | 0.05 | 3.10 | 2.23 | 2.30 | 0.01 | 0.00 | 0.42 | 1.260 | 1.010 | 129.01 | 18.4 |
| 12.7 | 0.67 | 0.19 | 0.42 | 0.00 | 0.00 | 0.01 | 2.99 | 2.02 | 2.22 | 0.00 | 0.00 | 0.36 | 1.199 | 1.005 | 129.34 | 18.1 |
| 12.8 | 0.63 | 0.17 | 0.48 | 0.00 | 0.00 | 0.01 | 3.35 | 2.05 | 2.22 | 0.00 | 0.00 | 0.37 | 1.224 | 1.036 | 134.37 | 18.7 |
| 12.9 | 0.58 | 0.18 | 0.42 | 0.01 | 0.01 | -0.04 | 3.18 | 2.14 | 2.36 | 0.01 | 0.00 | 0.39 | 1.221 | 1.048 | 137.05 | 19.0 |
| 13.0 | 0.54 | 0.17 | 0.39 | 0.01 | -0.02 | -0.08 | 2.90 | 1.95 | 2.17 | 0.00 | 0.00 | 0.24 | 1.170 | 1.001 | 131.85 | 18.1 |
| 13.1 | 0.25 | 0.18 | 0.38 | 0.00 | 0.01 | -0.05 | 2.85 | 1.91 | 2.17 | -0.01 | 0.00 | 0.28 | 1.138 | 1.014 | 134.63 | 18.6 |
| 13.2 | 0.16 | 0.17 | 0.34 | 0.01 | 0.00 | -0.13 | 2.71 | 1.73 | 1.86 | 0.01 | 0.01 | 0.16 | 1.081 | 0.971 | 129.97 | 17.9 |
| 13.3 | 0.19 | 0.29 | 0.52 | -0.01 | 0.00 | -0.11 | 2.56 | 1.75 | 1.87 | 0.00 | 0.00 | 0.12 | 1.101 | 0.936 | 126.19 | 16.6 |
| 13.4 | 0.31 | 0.37 | 0.55 | 0.00 | 0.00 | -0.07 | 2.37 | 1.83 | 1.89 | 0.00 | 0.00 | 0.09 | 1.115 | 0.911 | 123.70 | 15.8 |
| 13.5 | 0.54 | 0.36 | 0.76 | 0.00 | 0.00 | -0.06 | 2.44 | 1.75 | 1.96 | 0.00 | 0.00 | 0.11 | 1.157 | 0.886 | 121.22 | 14.9 |
| 13.6 | 0.23 | 0.39 | 0.69 | 0.00 | 0.01 | -0.16 | 2.52 | 1.74 | 2.00 | 0.01 | 0.01 | -0.01 | 1.133 | 0.920 | 126.88 | 16.1 |
| 13.7 | 0.24 | 0.32 | 0.55 | 0.01 | -0.01 | -0.01 | 2.39 | 1.84 | 1.96 | 0.00 | -0.01 | -0.03 | 1.111 | 0.929 | 128.96 | 16.4 |
| 13.8 | 0.21 | 0.28 | 0.49 | 0.00 | 0.01 | 0.00 | 2.19 | 1.80 | 2.09 | 0.00 | 0.00 | -0.02 | 1.092 | 0.929 | 129.93 | 16.7 |
| 13.9 | 0.19 | 0.27 | 0.55 | 0.00 | 0.01 | -0.01 | 2.22 | 1.73 | 2.00 | 0.02 | 0.01 | -0.04 | 1.084 | 0.915 | 128.89 | 16.4 |
| 14.0 | 0.11 | 0.26 | 0.36 | 0.00 | 0.00 | 0.01 | 2.19 | 1.72 | 1.97 | 0.00 | -0.01 | -0.04 | 1.053 | 0.931 | 132.08 | 17.1 |
| 14.5 | 0.31 | 0.19 | 0.45 | 0.00 | 0.00 | 0.07 | 1.98 | 1.47 | 1.56 | 0.00 | 0.00 | 0.05 | 1.004 | 0.831 | 122.17 | 14.8 |
| 15.0 | 0.37 | 0.50 | 0.67 | 0.00 | 0.00 | 0.09 | 1.62 | 1.33 | 1.53 | 0.00 | 0.00 | 0.07 | 1.023 | 0.729 | 110.90 | 11.6 |
| 15.5 | 0.31 | 0.52 | 0.61 | 0.00 | 0.00 | -0.01 | 1.61 | 1.19 | 1.58 | 0.00 | 0.00 | 0.05 | 1.004 | 0.727 | 114.25 | 11.7 |
| 16.0 | 0.40 | 0.61 | 0.62 | 0.00 | 0.00 | 0.08 | 1.36 | 1.14 | 1.41 | 0.00 | 0.01 | 0.14 | 0.988 | 0.659 | 106.89 | 10.0 |
| 16.5 | 0.44 | 0.65 | 0.60 | 0.00 | 0.00 | 0.00 | 1.33 | 1.26 | 1.40 | 0.00 | 0.00 | 0.06 | 1.004 | 0.665 | 111.14 | 10.0 |
| 17.0 | 0.51 | 0.82 | 0.76 | 0.00 | 0.00 | 0.02 | 1.20 | 1.23 | 1.34 | 0.00 | -0.01 | 0.09 | 1.034 | 0.609 | 104.97 | 8.4 |
| 17.5 | 0.61 | 0.81 | 0.80 | 0.00 | -0.01 | -0.02 | 1.24 | 1.34 | 1.29 | 0.00 | 0.00 | 0.04 | 1.055 | 0.610 | 108.27 | 8.2 |
| 18.0 | 0.58 | 0.81 | 0.86 | 0.00 | 0.00 | -0.04 | 1.28 | 1.21 | 1.38 | 0.00 | -0.01 | 0.12 | 1.059 | 0.607 | 110.83 | 8.2 |
| 18.5 | 0.61 | 0.74 | 0.78 | 0.00 | 0.00 | 0.01 | 1.22 | 1.15 | 1.43 | 0.00 | 0.00 | 0.04 | 1.039 | 0.610 | 114.38 | 8.3 |
| 19.0 | 0.58 | 0.90 | 0.73 | 0.00 | 0.00 | -0.08 | 1.26 | 1.28 | 1.40 | 0.01 | 0.00 | 0.07 | 1.059 | 0.619 | 119.26 | 8.5 |
| 19.5 | 0.54 | 0.78 | 0.57 | 0.01 | 0.00 | -0.09 | 1.28 | 1.43 | 1.48 | 0.00 | 0.00 | 0.10 | 1.039 | 0.673 | 133.06 | 10.0 |
| 20.0 | 0.56 | 0.81 | 0.60 | 0.00 | 0.00 | -0.09 | 1.24 | 1.38 | 1.33 | 0.00 | 0.00 | 0.00 | 1.031 | 0.639 | 129.46 | 9.1 |
| 20.5 | 0.52 | 0.70 | 0.62 | 0.00 | 0.00 | -0.12 | 1.16 | 1.48 | 1.37 | 0.00 | 0.00 | -0.08 | 1.020 | 0.654 | 135.88 | 9.6 |
| 21.0 | 0.32 | 0.42 | 0.42 | 0.00 | 0.00 | -0.01 | 1.12 | 1.44 | 1.46 | 0.00 | 0.00 | -0.15 | 0.943 | 0.709 | 150.88 | 11.9 |
| 21.5 | 0.42 | 0.35 | 0.30 | 0.00 | 0.00 | 0.03 | 0.98 | 1.22 | 1.16 | 0.00 | 0.00 | -0.04 | 0.876 | 0.640 | 139.41 | 10.8 |
| 22.0 | 0.45 | 0.31 | 0.21 | 0.00 | 0.00 | 0.06 | 0.96 | 1.36 | 1.15 | 0.00 | 0.00 | -0.03 | 0.871 | 0.661 | 147.48 | 11.5 |
| 22.5 | 0.44 | 0.16 | 0.19 | 0.00 | 0.00 | 0.03 | 0.92 | 1.19 | 1.03 | 0.00 | 0.00 | -0.04 | 0.818 | 0.639 | 145.61 | 11.9 |
| 23.0 | 0.46 | 0.27 | 0.38 | 0.00 | 0.00 | 0.02 | 0.91 | 0.99 | 0.98 | 0.00 | 0.00 | -0.01 | 0.838 | 0.574 | 133.73 | 9.7 |
| 23.5 | 0.42 | 0.27 | 0.39 | 0.00 | 0.00 | 0.03 | 0.83 | 0.97 | 0.86 | 0.00 | 0.00 | -0.03 | 0.813 | 0.547 | 130.22 | 9.3 |

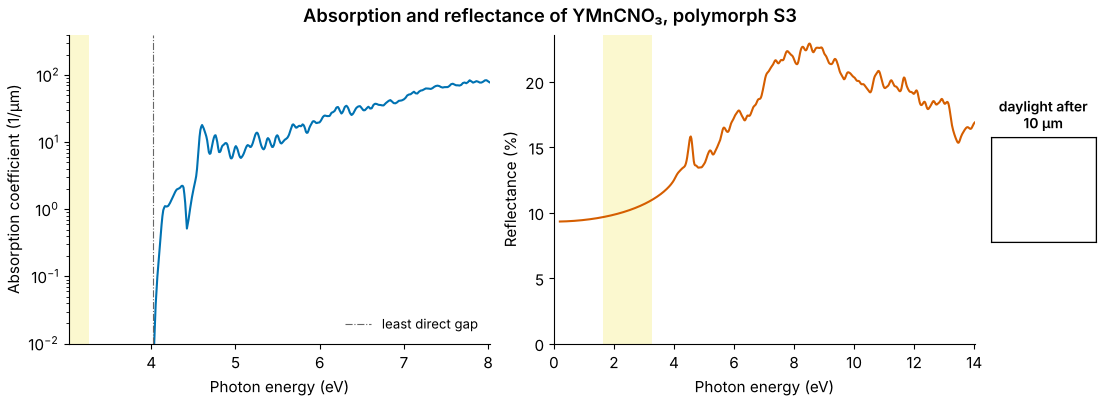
The absorption coefficient of the mean permittivity (left), and the reflectance face on as a mean over polarisations, smoothed by 0.05 eV (middle), moved up by 1.03 eV to HSE06's gap. Yellow marks the visible range. The square is the colour of daylight after 10 µm of the crystal, with no loss to reflection.

Daylight that has passed 10 µm of the crystal has the CIELAB coordinates L* 100, a* 0, b* 0, which is colourless. With no shift it has L* 100, a* 0, b* 1, which is colourless. Daylight and the eye are the CIE's standards, D65 and the observer of 1931. Excitons, which are left out, absorb below the gap, and so could colour it.

These are the most prominent peaks of the mean ε₂ between bands below 14 eV, after smoothing by 0.1 eV. The shares are those of the transitions within 0.25 eV of each, by the shells on which they start and end.

| Energy (eV) | ε₂ | Largest shares |
| --- | --- | --- |
| 4.68 | 0.93 | Mn d → Mn d 23%, O p → Mn d 12% and Mn d → Y d 11% |
| 8.34 | 4.44 | O p → Mn d 21%, O p → Y d 14% and Mn d → Mn d 9% |

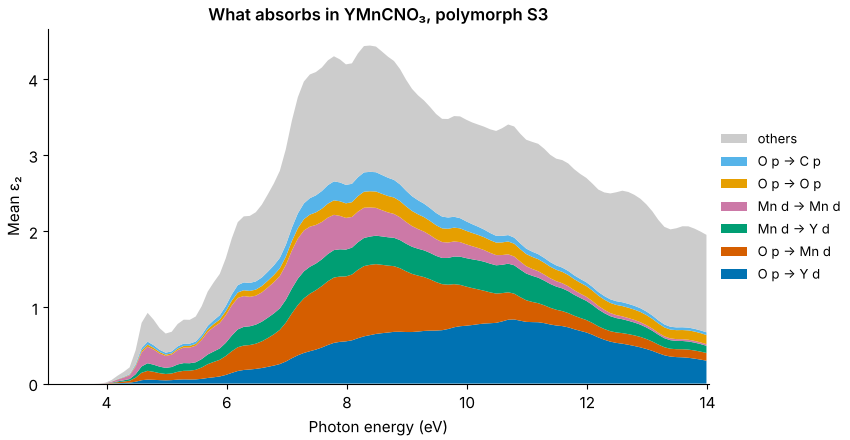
The mean ε₂, moved up by 1.03 eV to HSE06's gap, smoothed by 0.1 eV and split by the shells on which its transitions start and end. The shares are those at the coarser mesh's points, by the states' weights in the atoms' spheres.

#### Energy loss and films

A fast electron loses energy in proportion to −Im(1/ε), which peaks at a plasmon, where ε₁ passes through zero. A peak at which ε₁ stays far from zero comes from transitions between bands, and the main plasmon can lie above the range shown. Local fields, which are left out, move such peaks, and transitions above 30 eV count here only by their static part. The curve is highest near the end of its range, and isn't reliable there, since local fields can damp such a rise strongly and the calculated bands are running out.

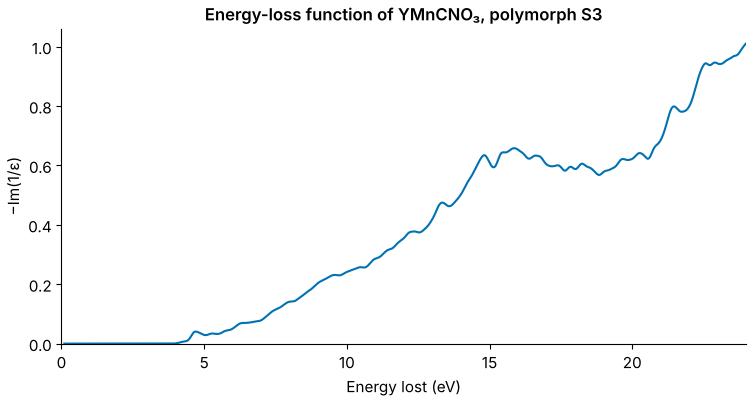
The loss function of the mean permittivity, as fast electrons would see it at small angles, moved up by 1.03 eV to HSE06's gap, smoothed by 0.1 eV.

A free-standing film of thickness d passes the share |(1 − r²) e^(iδ) / (1 − r² e^(2iδ))|² of the light, with r = (√ε − 1)/(√ε + 1) and δ = 2π √ε d/λ. The table gives it in %, for the mean permittivity.

| Wavelength (nm) | 50 nm | 200 nm | 1000 nm |
| --- | --- | --- | --- |
| 193 | 14.5 | 0.1 | 0.0 |
| 248 | 55.8 | 12.1 | 0.0 |
| 355 | 64.4 | 75.0 | 67.1 |
| 405 | 64.9 | 98.8 | 80.4 |
| 486 | 68.4 | 68.4 | 100.0 |
| 589 | 73.6 | 75.3 | 67.2 |
| 656 | 76.7 | 89.2 | 89.2 |
| 1064 | 88.4 | 77.6 | 69.0 |
| 1550 | 94.0 | 68.5 | 69.4 |
| 2500 | 97.5 | 76.9 | 68.6 |

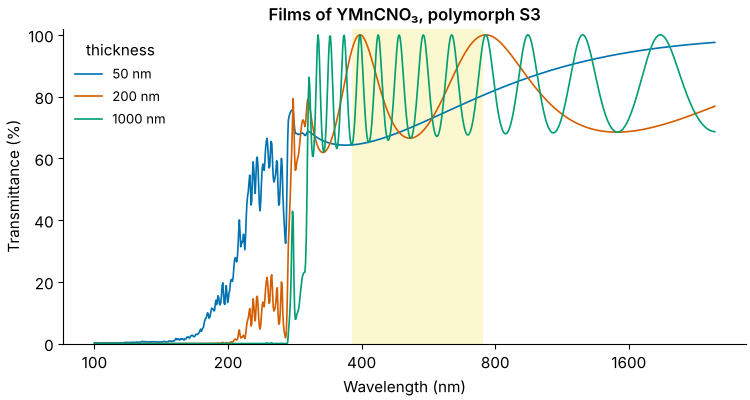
The transmittance of free-standing films of fine grains, with their interference fringes, moved up by 1.03 eV to HSE06's gap. Yellow marks the visible range.

#### Refractive index

Under the gap the principal indices are the roots of the tensor's eigenvalues, and the birefringence is the greatest less the least. The lattice's part, which lowers the index in the infrared, is left out.

| Wavelength (nm) | Least | Middle | Greatest | Mean | Birefringence |
| --- | --- | --- | --- | --- | --- |
| 355 | 1.902 | 1.917 | 2.220 | 2.013 | 0.318 |
| 405 | 1.871 | 1.886 | 2.163 | 1.973 | 0.292 |
| 486 | 1.844 | 1.859 | 2.115 | 1.939 | 0.272 |
| 589 | 1.826 | 1.842 | 2.085 | 1.918 | 0.259 |
| 656 | 1.819 | 1.836 | 2.074 | 1.910 | 0.254 |
| 1064 | 1.803 | 1.819 | 2.046 | 1.889 | 0.243 |
| 1550 | 1.798 | 1.814 | 2.038 | 1.883 | 0.240 |
| 2500 | 1.795 | 1.812 | 2.033 | 1.880 | 0.238 |
| 5000 | 1.794 | 1.811 | 2.031 | 1.878 | 0.237 |

The Abbe number is (n₅₈₉ − 1)/(n₄₈₆ − n₆₅₆) = 0.9179/0.02977 = 31. Infrared phonons and excitons, which are missing, would both lower it.

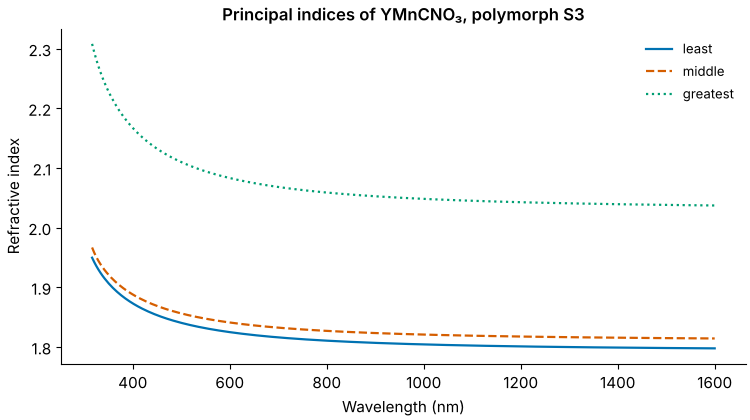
The three principal refractive indices where the crystal doesn't absorb by direct transitions, moved up by 1.03 eV to HSE06's gap. The lattice's part is left out.

Up to 3.02 eV the mean permittivity fits Sellmeier's form n² = 2.1579 + 1.3807 λ²/(λ² − 0.03476), with λ in µm, and misses by 1.7e-04 as a root mean square. From it come the group index, n − λ dn/dλ, and the dispersion of the group velocity, λ³/(2πc²) d²n/dλ². The lattice's part, which turns the dispersion negative in the infrared, is left out.

| Wavelength (nm) | Index | Group index | Dispersion (fs²/mm) |
| --- | --- | --- | --- |
| 486 | 1.943 | 2.087 | 447 |
| 589 | 1.922 | 2.010 | 315 |
| 656 | 1.913 | 1.982 | 266 |
| 1064 | 1.893 | 1.917 | 140 |
| 1550 | 1.886 | 1.897 | 91 |
| 2500 | 1.883 | 1.887 | 55 |

#### Error bars

Each value was found again from the coarser mesh's spectrum, and with the gap raised by its own error bar. Its error bar is the root of the sum of the two changes' squares. That covers the sampling of the Brillouin zone alone. The last column has each value with r²SCAN+rVV10+U's own gap, and so shows how much it hangs on the functional. Neither covers excitons, local fields or the lattice's motion.

|  | Finer mesh | Coarser mesh | Gap raised by its error bar | ± | With no shift |
| --- | --- | --- | --- | --- | --- |
| Mean electronic permittivity after the shift | 3.538 | 3.541 | 3.531 | 0.008 | 3.847 |
| Least principal permittivity | 3.217 | 3.219 | 3.210 | 0.007 | 3.467 |
| Greatest principal permittivity | 4.122 | 4.126 | 4.112 | 0.011 | 4.543 |
| Mean index at 589 nm | 1.9179 | 1.9187 | 1.9154 | 0.0026 | 2.0225 |
| Birefringence at 589 nm without local fields | 0.2592 | 0.2596 | 0.2581 | 0.0012 | 0.3096 |
| Abbe number | 30.8 | 30.8 | 31.2 | 0.3 | 18.7 |
| Energy at which absorption first reaches 1 per µm (eV) | 4.146 | 4.225 | 4.174 | 0.084 | 3.202 |
| Absorption 0.5 eV above the least direct gap (1/µm) | 2.62 | 3.01 | 2.63 | 0.39 | 1.98 |
| Absorption 1 eV above the least direct gap (1/µm) | 8.01 | 8.19 | 7.96 | 0.18 | 6.27 |
| Reflectance at 589 nm (%) | 9.90 | 9.91 | 9.86 | 0.04 | 11.44 |

The error bar of HSE06's gaps is the 0.0298 eV between its two meshes, and covers the mesh alone.

#### Limits

The least gap is 0.19 eV under the least direct one, and absorption between the two, which needs a phonon, a turned spin or both, is left out.

The shift rests on HSE06. Another hybrid can give another gap, which the error bars don't cover.

Local fields differ between the axes, so they can change the birefringence by far more than its error bar here. A self-consistent response to a field includes them, and this spectrum doesn't.

Transitions within an open shell (d–d or f–f), which are weak but can set a crystal's colour, aren't described by independent electrons. Nor are the multiplets and the pull of a hole left in such a shell, so an edge that starts on one is rough.





Further known sources of error: the limited number of empty bands.

## Carrier masses of YMnCNO3 (S3)

The bands are VASP's, in r²SCAN, with a Hubbard U where the polymorph has one.

The values are those of state S3, which stands for the polymorph.

### The bands

The cell, in Å, is the one relaxed in r²SCAN+rVV10, with 28 atoms. Tensors below are in its Cartesian frame, directions in square brackets are the nearest short multiples of its vectors, within 8°, and k-points are fractions of its reciprocal vectors.

```
    3.6167    -0.0003     0.0000
    0.0004     7.5489    -0.0404
   -0.0002     3.3712    12.6631
```

The density was found in r²SCAN+U without spin–orbit coupling, in VASP, with plane waves to 500 eV on a 7×4×2 mesh. rVV10, which serves the forces, is left out. U − J is 1.8 eV on Mn d, as fixed by matching HSE06's moment in this compound. The moments were started opposed, as in the lowest of the calculated orders, and the cell ended with 0.0 μB. That state is kept at every temperature.

VASP printed these iterations, with the energy, its change and the residuals:

```
       N       E                     dE             d eps       ncg     rms          rms(c)
DAV:   1     0.453665207957E+04    0.45367E+04   -0.93433E+04 18224   0.195E+03
DAV:   2     0.580519540384E+03   -0.39561E+04   -0.38331E+04 22116   0.101E+03
DAV:   3    -0.255445277532E+03   -0.83596E+03   -0.77155E+03 28216   0.494E+02
DAV:   4    -0.423956951061E+03   -0.16851E+03   -0.16011E+03 31544   0.291E+02
DAV:   5    -0.451230863042E+03   -0.27274E+02   -0.26539E+02 31632   0.134E+02
DAV:   6    -0.456812873356E+03   -0.55820E+01   -0.54109E+01 31464   0.465E+01    0.841E+01
DAV:   7    -0.356735789148E+03    0.10008E+03   -0.10082E+02 27752   0.993E+01    0.613E+01
DAV:   8    -0.350530226060E+03    0.62056E+01   -0.48042E+01 30336   0.495E+01    0.540E+01
DAV:   9    -0.350696735970E+03   -0.16651E+00   -0.18746E+01 30328   0.305E+01    0.392E+01
DAV:  10    -0.350683321373E+03    0.13415E-01   -0.43643E+00 27880   0.409E+01    0.118E+01
DAV:  11    -0.350873632452E+03   -0.19031E+00   -0.15249E+00 30248   0.787E+00    0.284E+00
DAV:  12    -0.350800112786E+03    0.73520E-01   -0.74853E-01 29552   0.144E+01    0.186E+00
DAV:  13    -0.350797670123E+03    0.24427E-02   -0.14213E-01 29424   0.319E+00    0.975E-01
DAV:  14    -0.350798474176E+03   -0.80405E-03   -0.55594E-02 29528   0.311E+00    0.808E-01
DAV:  15    -0.350797900086E+03    0.57409E-03   -0.10354E-02 28928   0.729E-01    0.480E-01
DAV:  16    -0.350797437511E+03    0.46257E-03   -0.84916E-03 29944   0.128E+00    0.242E-01
DAV:  17    -0.350797606173E+03   -0.16866E-03   -0.23821E-03 25864   0.275E-01    0.152E-01
DAV:  18    -0.350797518417E+03    0.87756E-04   -0.34364E-04 19016   0.211E-01    0.131E-01
DAV:  19    -0.350797481149E+03    0.37268E-04   -0.99707E-04 21112   0.233E-01    0.509E-02
DAV:  20    -0.350797475493E+03    0.56564E-05   -0.57526E-05 13032   0.115E-01    0.488E-02
DAV:  21    -0.350797451553E+03    0.23940E-04   -0.79568E-05 13664   0.150E-01    0.156E-02
DAV:  22    -0.350797453311E+03   -0.17582E-05   -0.44945E-05 12960   0.123E-01
   1 F= -.35079745E+03 E0= -.35079745E+03  d E =-.824803E-28  mag=    -0.0000
```

Transport needs the bands' slopes within a few kT of each edge, which a uniform mesh smooths over where a valley is narrow. So the levels were found on a 12×6×4 mesh, and its spacing was then halved, up to three times, wherever a band bends sharply near an edge. That gave 158 distinct k-points, 148 of them on the uniform mesh. 6 valence and 16 conduction levels come within 1.2 eV of the edges, and BoltzTraP2 fitted each by a Fourier series that reaches 94 Å in real space. The density, the levels and the fit took 5722 s on 16 CPUs (AMD EPYC).

These are the levels in eV that VASP returned at those k-points, beginning with the nearest to either edge. V1 is the highest valence level and C1 the lowest conduction level.

| k | V3 | V2 | V1 | C1 | C2 | C3 |
| --- | --- | --- | --- | --- | --- | --- |
| (0.5, 0, 0.5) | 4.1647 | 4.4095 | 4.4145 | 7.5754 | 7.5756 | 7.7388 |
| (0, 0, 0) | 3.7271 | 4.2224 | 4.2284 | 7.2792 | 7.2826 | 7.8321 |
| (0.5, 0, 0.25) | 4.1680 | 4.4063 | 4.4112 | 7.5988 | 7.5991 | 7.7347 |
| (0.5, 0, 0) | 4.1713 | 4.4029 | 4.4078 | 7.6299 | 7.6303 | 7.7226 |
| (0, 0, 0.125) | 3.7268 | 4.2223 | 4.2283 | 7.2915 | 7.2949 | 7.8234 |
| (0.5, 0.167, 0.5) | 4.1598 | 4.3970 | 4.4020 | 7.6538 | 7.6540 | 7.7713 |
| (0.5, 0.167, −0.25) | 4.1618 | 4.3948 | 4.3998 | 7.6333 | 7.6334 | 7.8109 |
| (0.042, 0, 0) | 3.7395 | 4.2231 | 4.2291 | 7.2948 | 7.2980 | 7.8319 |
| (0.5, 0.167, 0.25) | 4.1633 | 4.3933 | 4.3983 | 7.6857 | 7.6859 | 7.7669 |
| (0.5, 0.167, 0) | 4.1655 | 4.3912 | 4.3962 | 7.6563 | 7.6564 | 7.8227 |
| (0.417, 0, 0.25) | 4.1466 | 4.3849 | 4.3954 | 7.6178 | 7.6404 | 7.7241 |
| (0, 0.083, 0) | 3.7356 | 4.2322 | 4.2381 | 7.2987 | 7.3023 | 7.8346 |
| (0.417, 0, 0.5) | 4.1433 | 4.3893 | 4.3943 | 7.6079 | 7.6080 | 7.7384 |
| (0, 0.083, 0.125) | 3.7362 | 4.2313 | 4.2373 | 7.3016 | 7.3052 | 7.8446 |
| (0.417, 0.167, 0.25) | 4.1439 | 4.3711 | 4.3914 | 7.6765 | 7.6957 | 7.7703 |
| (0.417, 0, 0) | 4.1472 | 4.3861 | 4.3910 | 7.6530 | 7.6532 | 7.7342 |
| (0.417, 0, −0.25) | 4.1484 | 4.3899 | 4.3904 | 7.6181 | 7.6403 | 7.7239 |
| (0.417, 0.167, 0.5) | 4.1449 | 4.3770 | 4.3900 | 7.6544 | 7.6779 | 7.7519 |
| (0.417, 0.167, 0) | 4.1472 | 4.3739 | 4.3890 | 7.6569 | 7.6787 | 7.8024 |
| (0, 0.5, 0) | 3.8360 | 4.3827 | 4.3879 | 7.5272 | 7.5346 | 7.9874 |
| (0.417, 0.167, −0.25) | 4.1482 | 4.3797 | 4.3876 | 7.6431 | 7.6563 | 7.7996 |
| (0.042, 0, −0.125) | 3.7393 | 4.2233 | 4.2288 | 7.3062 | 7.3102 | 7.8236 |
| (0.042, 0, 0.125) | 3.7392 | 4.2227 | 4.2293 | 7.3066 | 7.3097 | 7.8203 |
| (0.417, −0.167, −0.25) | 4.1448 | 4.3760 | 4.3862 | 7.6762 | 7.6950 | 7.7696 |
| (0.417, −0.167, 0.5) | 4.1430 | 4.3819 | 4.3847 | 7.6541 | 7.6774 | 7.7512 |
| (0.417, −0.167, 0.25) | 4.1464 | 4.3823 | 4.3846 | 7.6424 | 7.6559 | 7.8003 |
| (0.417, −0.167, 0) | 4.1453 | 4.3788 | 4.3838 | 7.6565 | 7.6783 | 7.8034 |
| (0.042, 0.083, 0) | 3.7500 | 4.2285 | 4.2429 | 7.3105 | 7.3202 | 7.8334 |
| (0, 0.5, 0.25) | 3.8446 | 4.3766 | 4.3819 | 7.5331 | 7.5404 | 7.9721 |
| (0.083, 0.5, 0.25) | 3.8870 | 4.3651 | 4.3806 | 7.5530 | 7.5616 | 7.9735 |
| (0.042, 0.083, 0.125) | 3.7507 | 4.2278 | 4.2424 | 7.3133 | 7.3226 | 7.8458 |
| (0.042, −0.083, 0) | 3.7499 | 4.2344 | 4.2369 | 7.3141 | 7.3166 | 7.8300 |
| (0.083, 0.5, 0) | 3.8760 | 4.3728 | 4.3780 | 7.5491 | 7.5562 | 7.9904 |
| (0.5, 0.333, 0.5) | 4.1513 | 4.3722 | 4.3774 | 7.7692 | 7.7703 | 7.8926 |
| (0.042, −0.083, −0.125) | 3.7507 | 4.2337 | 4.2364 | 7.3170 | 7.3191 | 7.8427 |
| (0.5, 0.333, −0.25) | 4.1522 | 4.3706 | 4.3758 | 7.7678 | 7.7684 | 7.8772 |
| (0, 0.5, 0.5) | 3.8532 | 4.3703 | 4.3756 | 7.5391 | 7.5466 | 7.9640 |
| (0.083, 0.5, −0.25) | 3.8869 | 4.3705 | 4.3754 | 7.5544 | 7.5600 | 7.9754 |
| (0.417, 0.333, 0.25) | 4.1396 | 4.3561 | 4.3752 | 7.7430 | 7.7507 | 7.8969 |
| (0.5, 0.333, 0.25) | 4.1539 | 4.3691 | 4.3744 | 7.7604 | 7.7617 | 7.9396 |
| (0.417, 0.333, 0) | 4.1420 | 4.3601 | 4.3734 | 7.7296 | 7.7513 | 7.8937 |
| (0.417, 0.333, 0.5) | 4.1408 | 4.3605 | 4.3733 | 7.7374 | 7.7698 | 7.8312 |
| (0.083, 0.5, 0.5) | 3.8838 | 4.3677 | 4.3730 | 7.5584 | 7.5655 | 7.9857 |
| (0.5, 0.333, 0) | 4.1548 | 4.3674 | 4.3727 | 7.7577 | 7.7585 | 7.9218 |
| (0.417, 0.333, −0.25) | 4.1433 | 4.3644 | 4.3714 | 7.7376 | 7.7489 | 7.8405 |
| (0, 0, 0.25) | 3.7259 | 4.2220 | 4.2280 | 7.3232 | 7.3270 | 7.8001 |
| (0.417, −0.333, −0.25) | 4.1410 | 4.3613 | 4.3699 | 7.7410 | 7.7509 | 7.8992 |
| (0.417, −0.333, 0.25) | 4.1414 | 4.3659 | 4.3694 | 7.7379 | 7.7473 | 7.8396 |
| (0.417, −0.333, 0) | 4.1401 | 4.3652 | 4.3679 | 7.7279 | 7.7512 | 7.8955 |
| (0.417, −0.333, 0.5) | 4.1388 | 4.3656 | 4.3679 | 7.7376 | 7.7677 | 7.8306 |
| (0.333, 0.333, 0) | 4.1039 | 4.3426 | 4.3663 | 7.6860 | 7.7250 | 7.8261 |
| (0.167, 0.5, 0.25) | 3.9645 | 4.3549 | 4.3661 | 7.5986 | 7.6065 | 7.9456 |
| (0.167, 0.5, 0.5) | 3.9576 | 4.3603 | 4.3655 | 7.6030 | 7.6088 | 7.9491 |
| (0.333, 0.333, 0.25) | 4.1022 | 4.3379 | 4.3655 | 7.6930 | 7.7434 | 7.8184 |
| (0.5, 0.5, 0.5) | 4.1473 | 4.3599 | 4.3652 | 7.8016 | 7.8033 | 7.9968 |
| (0.333, 0.333, −0.25) | 4.1045 | 4.3412 | 4.3643 | 7.6752 | 7.7326 | 7.8079 |
| (0.417, 0.5, 0.25) | 4.1376 | 4.3536 | 4.3641 | 7.7814 | 7.8063 | 7.8725 |
| (0.333, 0.333, 0.5) | 4.1027 | 4.3363 | 4.3635 | 7.6809 | 7.7587 | 7.7921 |
| (0.5, 0.5, 0.25) | 4.1487 | 4.3578 | 4.3632 | 7.8137 | 7.8151 | 7.9594 |
| (0.417, 0.5, 0) | 4.1372 | 4.3564 | 4.3617 | 7.7893 | 7.7907 | 7.9039 |
| (0.417, 0.5, 0.5) | 4.1376 | 4.3561 | 4.3614 | 7.7911 | 7.7926 | 7.9027 |
| (0.333, 0.167, 0) | 4.0938 | 4.3352 | 4.3613 | 7.6691 | 7.6872 | 7.8013 |
| (0.333, 0.167, 0.25) | 4.0920 | 4.3294 | 4.3612 | 7.6593 | 7.6947 | 7.8168 |
| (0.167, 0.5, 0) | 3.9629 | 4.3556 | 4.3609 | 7.5964 | 7.6021 | 7.9591 |
| (0.167, 0.5, −0.25) | 3.9652 | 4.3602 | 4.3609 | 7.6008 | 7.6043 | 7.9472 |
| (0.5, 0.5, 0) | 4.1500 | 4.3554 | 4.3608 | 7.8313 | 7.8319 | 7.9230 |
| (0.333, −0.333, 0) | 4.1022 | 4.3477 | 4.3607 | 7.6873 | 7.7227 | 7.8257 |
| (0.333, −0.333, −0.25) | 4.1004 | 4.3429 | 4.3600 | 7.6940 | 7.7410 | 7.8179 |
| (0.333, 0.5, 0) | 4.1023 | 4.3541 | 4.3594 | 7.7167 | 7.7187 | 7.8872 |
| (0.417, 0.5, −0.25) | 4.1394 | 4.3588 | 4.3589 | 7.7796 | 7.8071 | 7.8752 |
| (0.333, 0.167, −0.25) | 4.0961 | 4.3362 | 4.3588 | 7.6567 | 7.6946 | 7.7594 |
| (0.333, 0.167, 0.5) | 4.0943 | 4.3304 | 4.3587 | 7.6483 | 7.7051 | 7.7650 |
| (0.333, −0.333, 0.25) | 4.1028 | 4.3462 | 4.3587 | 7.6766 | 7.7309 | 7.8067 |
| (0.333, −0.333, 0.5) | 4.1010 | 4.3413 | 4.3580 | 7.6822 | 7.7573 | 7.7904 |
| (0.333, 0.5, 0.25) | 4.1026 | 4.3520 | 4.3577 | 7.7254 | 7.7318 | 7.8528 |
| (0.25, 0.5, 0.5) | 4.0392 | 4.3521 | 4.3573 | 7.6622 | 7.6657 | 7.8826 |
| (0.333, 0.5, −0.25) | 4.1025 | 4.3524 | 4.3573 | 7.7232 | 7.7334 | 7.8547 |
| (0.25, 0.5, −0.25) | 4.0420 | 4.3499 | 4.3572 | 7.6574 | 7.6592 | 7.8934 |
| (0.25, 0.333, 0.25) | 4.0384 | 4.3211 | 4.3568 | 7.6117 | 7.7083 | 7.8057 |
| (0.25, 0.333, 0.5) | 4.0381 | 4.3179 | 4.3566 | 7.6106 | 7.7043 | 7.8186 |
| (0.083, 0, 0) | 3.7737 | 4.2258 | 4.2318 | 7.3375 | 7.3411 | 7.8330 |
| (0.25, 0.333, 0) | 4.0412 | 4.3195 | 4.3561 | 7.6093 | 7.7008 | 7.8028 |
| (0.25, 0.333, −0.25) | 4.0410 | 4.3162 | 4.3560 | 7.6082 | 7.6972 | 7.8141 |
| (0.333, −0.167, 0) | 4.0921 | 4.3402 | 4.3558 | 7.6696 | 7.6859 | 7.8011 |
| (0.333, 0.5, 0.5) | 4.1028 | 4.3503 | 4.3556 | 7.7412 | 7.7427 | 7.8418 |
| (0.333, −0.167, −0.25) | 4.0902 | 4.3344 | 4.3556 | 7.6601 | 7.6938 | 7.8184 |
| (0.167, 0.333, 0.25) | 3.9504 | 4.3116 | 4.3552 | 7.5393 | 7.6201 | 7.8722 |
| (0.25, 0.5, 0.25) | 4.0424 | 4.3519 | 4.3551 | 7.6558 | 7.6609 | 7.8916 |
| (0.083, 0.333, 0) | 3.8573 | 4.3195 | 4.3549 | 7.4880 | 7.5348 | 7.9123 |
| (0.25, 0.5, 0) | 4.0452 | 4.3496 | 4.3549 | 7.6513 | 7.6548 | 7.9112 |
| (0.167, 0.333, 0) | 3.9517 | 4.3081 | 4.3534 | 7.5411 | 7.6185 | 7.8620 |
| (0.333, −0.167, 0.25) | 4.0944 | 4.3412 | 4.3532 | 7.6574 | 7.6933 | 7.7587 |
| (0.333, −0.167, 0.5) | 4.0926 | 4.3355 | 4.3531 | 7.6490 | 7.7044 | 7.7633 |
| (0.083, 0.333, 0.25) | 3.8634 | 4.3162 | 4.3521 | 7.4857 | 7.5358 | 7.9194 |
| (0.167, 0.333, 0.5) | 3.9541 | 4.3148 | 4.3521 | 7.5460 | 7.6256 | 7.8882 |
| (0.25, −0.333, −0.25) | 4.0369 | 4.3261 | 4.3512 | 7.6153 | 7.7050 | 7.8045 |
| (0.25, −0.333, 0.5) | 4.0366 | 4.3229 | 4.3509 | 7.6142 | 7.7015 | 7.8166 |
| (0.25, −0.333, 0) | 4.0398 | 4.3246 | 4.3505 | 7.6128 | 7.6971 | 7.8020 |
| (0.167, 0.333, −0.25) | 3.9554 | 4.3114 | 4.3503 | 7.5479 | 7.6237 | 7.8761 |
| (0.25, −0.333, 0.25) | 4.0397 | 4.3213 | 4.3503 | 7.6117 | 7.6941 | 7.8126 |
| (0.167, −0.333, −0.25) | 3.9494 | 4.3168 | 4.3496 | 7.5447 | 7.6149 | 7.8715 |
| (0.083, 0.333, −0.25) | 3.8624 | 4.3254 | 4.3495 | 7.5031 | 7.5484 | 7.9349 |
| (0.083, −0.333, 0) | 3.8571 | 4.3249 | 4.3494 | 7.4942 | 7.5285 | 7.9112 |
| (0.333, 0, 0.25) | 4.0839 | 4.3379 | 4.3485 | 7.6691 | 7.6745 | 7.7432 |
| (0.167, −0.333, 0) | 3.9508 | 4.3133 | 4.3478 | 7.5466 | 7.6131 | 7.8612 |
| (0.333, 0, 0) | 4.0815 | 4.3417 | 4.3469 | 7.6741 | 7.6750 | 7.7760 |
| (0.083, 0.333, 0.5) | 3.8686 | 4.3223 | 4.3466 | 7.5007 | 7.5496 | 7.9434 |
| (0.083, −0.333, −0.25) | 3.8633 | 4.3216 | 4.3465 | 7.4918 | 7.5296 | 7.9178 |
| (0.167, −0.333, 0.5) | 3.9532 | 4.3198 | 4.3464 | 7.5515 | 7.6204 | 7.8864 |
| (0, 0.333, 0) | 3.8115 | 4.3401 | 4.3455 | 7.4768 | 7.4833 | 7.9179 |
| (0, 0.333, −0.25) | 3.8086 | 4.3399 | 4.3453 | 7.4953 | 7.5021 | 7.9503 |
| (0.333, 0, 0.5) | 4.0827 | 4.3394 | 4.3448 | 7.6689 | 7.6691 | 7.7403 |
| (0.167, −0.333, 0.25) | 3.9546 | 4.3165 | 4.3446 | 7.5536 | 7.6184 | 7.8753 |
| (0.083, −0.333, 0.25) | 3.8623 | 4.3307 | 4.3438 | 7.5098 | 7.5418 | 7.9334 |
| (0.333, 0, −0.25) | 4.0855 | 4.3432 | 4.3432 | 7.6701 | 7.6743 | 7.7439 |
| (0, 0.167, 0) | 3.7577 | 4.2596 | 4.2654 | 7.3506 | 7.3549 | 7.8462 |
| (0.083, −0.333, 0.5) | 3.8686 | 4.3276 | 4.3409 | 7.5071 | 7.5432 | 7.9415 |
| (0, 0.333, 0.25) | 3.8222 | 4.3327 | 4.3382 | 7.4766 | 7.4830 | 7.9262 |
| (0, 0.333, 0.5) | 3.8193 | 4.3325 | 4.3380 | 7.4953 | 7.5019 | 7.9572 |
| (0, 0.167, 0.25) | 3.7602 | 4.2566 | 4.2625 | 7.3607 | 7.3652 | 7.8814 |
| (0.25, 0.167, 0) | 4.0133 | 4.2878 | 4.3254 | 7.5906 | 7.6520 | 7.7902 |
| (0.25, 0.167, 0.25) | 4.0127 | 4.2860 | 4.3250 | 7.5882 | 7.6443 | 7.8423 |
| (0.25, 0.167, −0.25) | 4.0143 | 4.2844 | 4.3245 | 7.5937 | 7.6673 | 7.7692 |
| (0.25, 0.167, 0.5) | 4.0137 | 4.2826 | 4.3241 | 7.5913 | 7.6560 | 7.8180 |
| (0.25, −0.167, 0) | 4.0117 | 4.2930 | 4.3195 | 7.5938 | 7.6495 | 7.7890 |
| (0.083, 0, −0.25) | 3.7730 | 4.2265 | 4.2314 | 7.3743 | 7.3799 | 7.8034 |
| (0.25, −0.167, −0.25) | 4.0112 | 4.2912 | 4.3192 | 7.5915 | 7.6420 | 7.8404 |
| (0.25, −0.167, 0.25) | 4.0129 | 4.2897 | 4.3186 | 7.5969 | 7.6646 | 7.7680 |
| (0, 0, 0.5) | 3.7247 | 4.2215 | 4.2275 | 7.3754 | 7.3801 | 7.7611 |
| (0.25, −0.167, 0.5) | 4.0123 | 4.2879 | 4.3182 | 7.5946 | 7.6538 | 7.8160 |
| (0.083, 0, 0.25) | 3.7730 | 4.2254 | 4.2325 | 7.3759 | 7.3782 | 7.8011 |
| (0.083, 0.167, 0) | 3.8082 | 4.2469 | 4.2805 | 7.3878 | 7.4172 | 7.8367 |
| (0.083, −0.167, 0) | 3.8079 | 4.2526 | 4.2745 | 7.3923 | 7.4130 | 7.8343 |
| (0.083, 0.167, 0.25) | 3.8114 | 4.2472 | 4.2785 | 7.3950 | 7.4236 | 7.8727 |
| (0.167, 0.167, 0) | 3.9107 | 4.2534 | 4.2973 | 7.4878 | 7.5369 | 7.8225 |
| (0.167, 0.167, 0.25) | 3.9117 | 4.2556 | 4.2972 | 7.4892 | 7.5365 | 7.8599 |
| (0.167, 0.167, 0.5) | 3.9119 | 4.2551 | 4.2965 | 7.5106 | 7.5609 | 7.8513 |
| (0.167, 0.167, −0.25) | 3.9109 | 4.2529 | 4.2965 | 7.5092 | 7.5621 | 7.8130 |
| (0.083, −0.167, −0.25) | 3.8112 | 4.2528 | 4.2725 | 7.3997 | 7.4195 | 7.8698 |
| (0, 0.167, −0.25) | 3.7521 | 4.2613 | 4.2671 | 7.4002 | 7.4050 | 7.8174 |
| (0.25, 0, 0) | 3.9877 | 4.2870 | 4.2926 | 7.5977 | 7.6006 | 7.8566 |
| (0.25, 0, 0.25) | 3.9889 | 4.2850 | 4.2919 | 7.6071 | 7.6075 | 7.8113 |
| (0.167, −0.167, 0) | 3.9097 | 4.2589 | 4.2913 | 7.4924 | 7.5329 | 7.8207 |
| (0.167, −0.167, −0.25) | 3.9108 | 4.2610 | 4.2912 | 7.4939 | 7.5329 | 7.8578 |
| (0.25, 0, −0.25) | 3.9903 | 4.2862 | 4.2907 | 7.6049 | 7.6102 | 7.8121 |
| (0.167, −0.167, 0.25) | 3.9099 | 4.2584 | 4.2905 | 7.5141 | 7.5578 | 7.8120 |
| (0.167, −0.167, 0.5) | 3.9110 | 4.2606 | 4.2905 | 7.5157 | 7.5567 | 7.8491 |
| (0.25, 0, 0.5) | 3.9908 | 4.2843 | 4.2900 | 7.6144 | 7.6174 | 7.8204 |
| (0, 0.167, 0.5) | 3.7545 | 4.2584 | 4.2642 | 7.4105 | 7.4156 | 7.8475 |
| (0.083, 0.167, −0.25) | 3.8062 | 4.2501 | 4.2797 | 7.4288 | 7.4592 | 7.8208 |
| (0.083, 0.167, 0.5) | 3.8094 | 4.2502 | 4.2777 | 7.4364 | 7.4652 | 7.8561 |
| (0.083, 0, 0.5) | 3.7724 | 4.2260 | 4.2320 | 7.4188 | 7.4236 | 7.7792 |
| (0.083, −0.167, 0.25) | 3.8059 | 4.2558 | 4.2738 | 7.4339 | 7.4542 | 7.8192 |
| (0.083, −0.167, 0.5) | 3.8092 | 4.2559 | 4.2717 | 7.4416 | 7.4602 | 7.8540 |
| (0.167, 0, 0.25) | 3.8783 | 4.2444 | 4.2506 | 7.4932 | 7.4955 | 7.8208 |
| (0.167, 0, 0.5) | 3.8786 | 4.2446 | 4.2506 | 7.5172 | 7.5218 | 7.8177 |
| (0.167, 0, 0) | 3.8777 | 4.2446 | 4.2505 | 7.4698 | 7.4736 | 7.8492 |
| (0.167, 0, −0.25) | 3.8778 | 4.2447 | 4.2503 | 7.4915 | 7.4973 | 7.8223 |

BoltzTraP2 returned 4.4145 eV for the valence band's top and 7.2792 eV for the conduction band's bottom. Their difference is a gap of 2.865 eV, against 1.280 eV in the run that relaxed the cell, which had rVV10 and other settings, and no Hubbard term. The gap is left as it is, with no hybrid's correction.

A series can swing between its points, so 40 further k-points beside the edges were calculated and kept out of the fit:

| k | V1 calculated | V1 fitted | C1 calculated | C1 fitted |
| --- | --- | --- | --- | --- |
| (0.002, −0.012, −0.011) | 4.2286 | 4.2286 | 7.2797 | 7.2797 |
| (−0.013, −0.009, 0.028) | 4.2287 | 4.2287 | 7.2818 | 7.2818 |
| (−0.008, 0.032, −0.071) | 4.2297 | 4.2297 | 7.2890 | 7.2890 |
| (−0.034, 0.059, 0.057) | 4.2309 | 4.2309 | 7.3005 | 7.3005 |
| (0.002, −0.012, 0.239) | 4.2283 | 4.2283 | 7.3225 | 7.3225 |
| (−0.013, −0.009, 0.278) | 4.2282 | 4.2282 | 7.3345 | 7.3346 |
| (−0.008, 0.032, 0.179) | 4.2290 | 4.2290 | 7.3023 | 7.3023 |
| (−0.034, 0.059, 0.307) | 4.2303 | 4.2303 | 7.3474 | 7.3479 |
| (0.002, 0.155, −0.011) | 4.2612 | 4.2612 | 7.3428 | 7.3428 |
| (−0.013, 0.158, 0.028) | 4.2591 | 4.2591 | 7.3449 | 7.3448 |
| (−0.008, 0.199, −0.071) | 4.2789 | 4.2789 | 7.3878 | 7.3884 |
| (−0.034, 0.226, 0.057) | 4.2928 | 4.2928 | 7.3981 | 7.3981 |
| (0.002, 0.155, 0.239) | 4.2585 | 4.2584 | 7.3518 | 7.3517 |
| (−0.013, 0.158, 0.278) | 4.2570 | 4.2571 | 7.3644 | 7.3647 |
| (−0.008, 0.199, 0.179) | 4.2747 | 4.2748 | 7.3747 | 7.3747 |
| (−0.034, 0.226, 0.307) | 4.2885 | 4.2886 | 7.4127 | 7.4128 |
| (0.086, −0.012, −0.011) | 4.2311 | 4.2310 | 7.3418 | 7.3418 |
| (0.07, −0.009, 0.028) | 4.2302 | 4.2301 | 7.3231 | 7.3231 |
| (0.075, 0.032, −0.071) | 4.2351 | 4.2351 | 7.3332 | 7.3333 |
| (0.049, 0.059, 0.057) | 4.2377 | 4.2377 | 7.3072 | 7.3072 |
| (−0.498, −0.012, −0.011) | 4.4077 | 4.4077 | 7.6303 | 7.6302 |
| (0.487, −0.009, 0.028) | 4.4074 | 4.4074 | 7.6286 | 7.6288 |
| (0.492, 0.032, −0.071) | 4.4075 | 4.4076 | 7.6217 | 7.6227 |
| (0.466, 0.059, 0.057) | 4.4050 | 4.4049 | 7.6404 | 7.6400 |
| (−0.498, −0.012, 0.239) | 4.4108 | 4.4109 | 7.5978 | 7.5976 |
| (0.487, −0.009, 0.278) | 4.4118 | 4.4118 | 7.5916 | 7.5904 |
| (0.492, 0.032, 0.179) | 4.4094 | 4.4093 | 7.6207 | 7.6204 |
| (0.466, 0.059, 0.307) | 4.4092 | 4.4090 | 7.6119 | 7.6118 |
| (−0.498, −0.012, 0.489) | 4.4144 | 4.4144 | 7.5758 | 7.5758 |
| (0.487, −0.009, −0.472) | 4.4137 | 4.4137 | 7.5769 | 7.5767 |
| (0.492, 0.032, 0.429) | 4.4136 | 4.4136 | 7.5833 | 7.5834 |
| (0.466, 0.059, −0.443) | 4.4094 | 4.4094 | 7.5884 | 7.5877 |
| (−0.498, 0.155, 0.489) | 4.4034 | 4.4034 | 7.6458 | 7.6462 |
| (0.487, 0.158, −0.472) | 4.4032 | 4.4032 | 7.6417 | 7.6423 |
| (0.492, 0.199, 0.429) | 4.3972 | 4.3972 | 7.6896 | 7.6879 |
| (0.466, 0.226, −0.443) | 4.3922 | 4.3922 | 7.6902 | 7.6902 |
| (−0.498, 0.155, −0.261) | 4.4015 | 4.4015 | 7.6257 | 7.6252 |
| (0.487, 0.158, −0.222) | 4.4000 | 4.4001 | 7.6277 | 7.6262 |
| (0.492, 0.199, −0.321) | 4.3965 | 4.3965 | 7.6582 | 7.6593 |
| (0.466, 0.226, −0.193) | 4.3893 | 4.3894 | 7.6711 | 7.6706 |

Over all the bands, weighted by how near each level is to its edge, the root mean square miss is 0.2 meV. The series doesn't overshoot the calculated edges.

### Valleys and band edges

A valley is a minimum of a band's distance from the gap. Minima with a barrier of under 15 meV between them count as one valley, which is placed at a point of symmetry if it holds one, and its depth is that of its lowest point. These lie within 0.3 eV of their edge. Copies are those that symmetry makes, less any that are joined in that way, and more copies or bands hold more carriers at the same energy. Each band here holds one electron to a cell, since the two spins are counted apart.

| Carriers | k | Depth (eV) | Copies | Bands |
| --- | --- | --- | --- | --- |
| holes | (0.5, 0, 0.5) | 0.000 | 1 | 2 |
| holes | (0, 0.5, 0) | 0.027 | 1 | 2 |
| holes | (0.5, 0, 0) | 0.243 | 1 | 2 |
| electrons | (0, 0, 0) | 0.000 | 1 | 2 |
| electrons | (0.5, 0, 0.5) | 0.296 | 1 | 2 |

The highest valence band is 0.19 eV wide among the calculated points, and the lowest conduction band 0.55 eV.

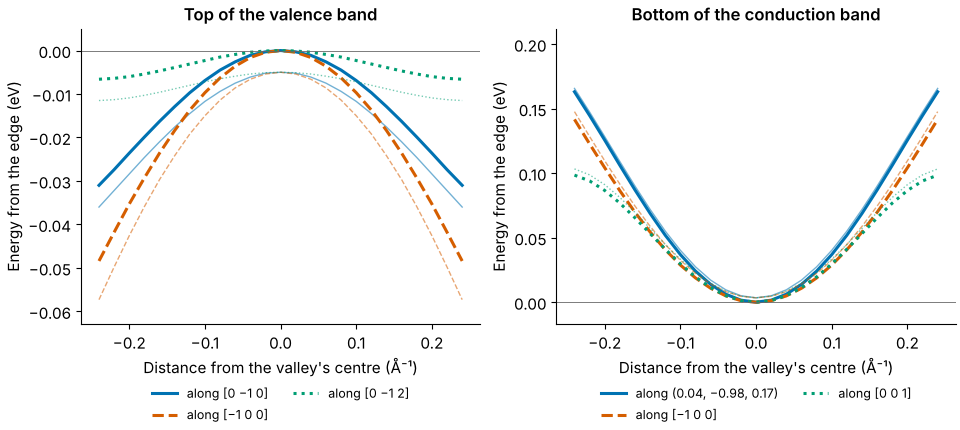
The interpolated bands of YMnCNO3 (S3) near each edge, in r²SCAN+U, along the three principal axes of that side's conductivity. Thick lines are the band at the edge, and thin ones any of the next three that come into view. The two panels have their own scales.

The band at the holes' edge, in eV from that edge, through k = (0.5, 0, 0.5):

| Distance (Å⁻¹) | Along [0 −1 0] | Along [−1 0 0] | Along [0 −1 2] |
| --- | --- | --- | --- |
| −0.24 | −0.0310 | −0.0484 | −0.0066 |
| −0.22 | −0.0274 | −0.0418 | −0.0064 |
| −0.20 | −0.0236 | −0.0353 | −0.0060 |
| −0.18 | −0.0199 | −0.0293 | −0.0054 |
| −0.16 | −0.0163 | −0.0236 | −0.0047 |
| −0.14 | −0.0129 | −0.0184 | −0.0039 |
| −0.12 | −0.0097 | −0.0137 | −0.0031 |
| −0.10 | −0.0069 | −0.0097 | −0.0023 |
| −0.08 | −0.0045 | −0.0063 | −0.0015 |
| −0.06 | −0.0026 | −0.0036 | −0.0009 |
| −0.04 | −0.0011 | −0.0016 | −0.0004 |
| −0.02 | −0.0003 | −0.0004 | −0.0001 |
| 0.00 | 0.0000 | 0.0000 | 0.0000 |
| 0.02 | −0.0003 | −0.0004 | −0.0001 |
| 0.04 | −0.0011 | −0.0016 | −0.0004 |
| 0.06 | −0.0026 | −0.0036 | −0.0009 |
| 0.08 | −0.0045 | −0.0063 | −0.0015 |
| 0.10 | −0.0069 | −0.0097 | −0.0023 |
| 0.12 | −0.0097 | −0.0137 | −0.0031 |
| 0.14 | −0.0129 | −0.0184 | −0.0039 |
| 0.16 | −0.0163 | −0.0236 | −0.0047 |
| 0.18 | −0.0199 | −0.0293 | −0.0054 |
| 0.20 | −0.0236 | −0.0353 | −0.0060 |
| 0.22 | −0.0274 | −0.0418 | −0.0064 |
| 0.24 | −0.0310 | −0.0484 | −0.0066 |

Its rise is its mean move away from the gap at ±0.04 Å⁻¹, and a parabola has m/mₑ = 3.81 eV Å² × k² over that rise. These masses are the fitted series' at this one point, and the next section's average over all the warm carriers.

| Along | Rise (meV) | Mass (mₑ) |
| --- | --- | --- |
| [0 −1 0] | 1.10 | 5.5 |
| [−1 0 0] | 1.60 | 3.8 |
| [0 −1 2] | 0.40 | 15 |

The band at the electrons' edge, in eV from that edge, through k = (0, 0, 0):

| Distance (Å⁻¹) | Along (0.04, −0.98, 0.17) | Along [−1 0 0] | Along [0 0 1] |
| --- | --- | --- | --- |
| −0.24 | 0.1631 | 0.1417 | 0.0985 |
| −0.22 | 0.1447 | 0.1227 | 0.0940 |
| −0.20 | 0.1256 | 0.1042 | 0.0866 |
| −0.18 | 0.1061 | 0.0864 | 0.0768 |
| −0.16 | 0.0870 | 0.0697 | 0.0654 |
| −0.14 | 0.0688 | 0.0544 | 0.0532 |
| −0.12 | 0.0519 | 0.0407 | 0.0411 |
| −0.10 | 0.0369 | 0.0288 | 0.0297 |
| −0.08 | 0.0241 | 0.0188 | 0.0196 |
| −0.06 | 0.0138 | 0.0108 | 0.0113 |
| −0.04 | 0.0062 | 0.0049 | 0.0051 |
| −0.02 | 0.0016 | 0.0012 | 0.0013 |
| 0.00 | 0.0000 | 0.0000 | 0.0000 |
| 0.02 | 0.0016 | 0.0012 | 0.0013 |
| 0.04 | 0.0062 | 0.0049 | 0.0051 |
| 0.06 | 0.0138 | 0.0108 | 0.0113 |
| 0.08 | 0.0241 | 0.0188 | 0.0196 |
| 0.10 | 0.0369 | 0.0288 | 0.0297 |
| 0.12 | 0.0519 | 0.0407 | 0.0411 |
| 0.14 | 0.0688 | 0.0544 | 0.0532 |
| 0.16 | 0.0870 | 0.0697 | 0.0654 |
| 0.18 | 0.1061 | 0.0864 | 0.0768 |
| 0.20 | 0.1256 | 0.1042 | 0.0866 |
| 0.22 | 0.1447 | 0.1227 | 0.0940 |
| 0.24 | 0.1631 | 0.1417 | 0.0985 |

Its rises and masses are found in the same way.

| Along | Rise (meV) | Mass (mₑ) |
| --- | --- | --- |
| (0.04, −0.98, 0.17) | 6.20 | 0.98 |
| [−1 0 0] | 4.90 | 1.2 |
| [0 0 1] | 5.10 | 1.2 |

### Effective masses

The mass that counts for conduction averages over every valley and band that the carriers occupy. With one time τ between collisions, σ = ne²τ/m, so the calculated σ/τ and n give the tensor 1/m without any knowledge of τ.

For holes at 300 K, BoltzTraP2 returned these densities and conductivities, with σ/τ in 10¹⁶ S/(m s):

| Fermi level into the band (eV) | Holes per cm³ | xx | xy | xz | yy | yz | zz |
| --- | --- | --- | --- | --- | --- | --- | --- |
| −0.280 | 1.31×10¹⁶ | 0.0036 | 0.0001 | 0.0000 | 0.0046 | 0.0000 | 0.0002 |
| −0.260 | 2.83×10¹⁶ | 0.0077 | 0.0003 | 0.0000 | 0.0099 | 0.0000 | 0.0003 |
| −0.240 | 6.14×10¹⁶ | 0.0167 | 0.0006 | 0.0000 | 0.0216 | −0.0001 | 0.0008 |
| −0.220 | 1.33×10¹⁷ | 0.0363 | 0.0012 | −0.0001 | 0.0467 | −0.0002 | 0.0016 |
| −0.200 | 2.88×10¹⁷ | 0.0786 | 0.0027 | −0.0002 | 0.1013 | −0.0004 | 0.0036 |
| −0.180 | 6.25×10¹⁷ | 0.1703 | 0.0058 | −0.0005 | 0.2196 | −0.0009 | 0.0077 |
| −0.160 | 1.35×10¹⁸ | 0.3690 | 0.0126 | −0.0010 | 0.4758 | −0.0019 | 0.0167 |
| −0.140 | 2.93×10¹⁸ | 0.7990 | 0.0274 | −0.0021 | 1.0305 | −0.0041 | 0.0362 |
| −0.120 | 6.35×10¹⁸ | 1.7275 | 0.0591 | −0.0046 | 2.2300 | −0.0088 | 0.0781 |
| −0.100 | 1.37×10¹⁹ | 3.7243 | 0.1272 | −0.0099 | 4.8166 | −0.0192 | 0.1683 |
| −0.080 | 2.95×10¹⁹ | 7.9790 | 0.2717 | −0.0208 | 10.3610 | −0.0416 | 0.3598 |
| −0.060 | 6.31×10¹⁹ | 16.8730 | 0.5707 | −0.0426 | 22.0978 | −0.0904 | 0.7576 |

Between those rows, the 1.0×10¹⁷ holes per cm³ of a net doping of 10¹⁷ have this σ/τ, in the same unit:

```
    0.027256     0.000934    -0.000073
    0.000934     0.035128    -0.000139
   -0.000073    -0.000139     0.001234
```

Dividing by ne²/mₑ = 0.2818, also in that unit, gives 1/m in 1/mₑ:

```
    0.09672     0.00331    -0.00026
    0.00331     0.12466    -0.00049
   -0.00026    -0.00049     0.00438
```

Its principal masses are 8.0 along [0 1 0], 10 along [1 0 0] and over 30 along [0 −1 2]. The conductivity mass of grains side by side is their harmonic mean, 13.3 mₑ. The Fermi level lies 0.227 eV from the edge, inside the gap, where one parabolic band of free electrons would hold 3.80×10¹⁵ per cm³. The density-of-states mass is therefore (1.00×10¹⁷/3.80×10¹⁵)^(2/3) = 8.85 mₑ.

With four different tenths of the k-points left out of the fit, though never the two at the edges, the conductivity mass is 13.30, 13.30, 13.31 and 13.30. Its largest change, 0.019 mₑ, is taken as the error from the sampling.

For electrons at 300 K, BoltzTraP2 returned these densities and conductivities, with σ/τ in 10¹⁶ S/(m s):

| Fermi level into the band (eV) | Electrons per cm³ | xx | xy | xz | yy | yz | zz |
| --- | --- | --- | --- | --- | --- | --- | --- |
| −0.205 | 1.27×10¹⁶ | 0.0234 | −0.0002 | 0.0000 | 0.0287 | −0.0016 | 0.0195 |
| −0.185 | 2.74×10¹⁶ | 0.0507 | −0.0005 | 0.0000 | 0.0622 | −0.0035 | 0.0423 |
| −0.165 | 5.95×10¹⁶ | 0.1098 | −0.0011 | 0.0000 | 0.1348 | −0.0077 | 0.0918 |
| −0.145 | 1.29×10¹⁷ | 0.2378 | −0.0025 | 0.0000 | 0.2920 | −0.0166 | 0.1988 |
| −0.125 | 2.79×10¹⁷ | 0.5147 | −0.0054 | 0.0000 | 0.6320 | −0.0359 | 0.4301 |
| −0.105 | 6.03×10¹⁷ | 1.1123 | −0.0116 | −0.0001 | 1.3657 | −0.0775 | 0.9288 |
| −0.085 | 1.30×10¹⁸ | 2.3952 | −0.0249 | −0.0002 | 2.9405 | −0.1666 | 1.9973 |
| −0.065 | 2.78×10¹⁸ | 5.1204 | −0.0529 | −0.0005 | 6.2837 | −0.3549 | 4.2566 |
| −0.045 | 5.87×10¹⁸ | 10.7842 | −0.1097 | −0.0011 | 13.2239 | −0.7424 | 8.9075 |
| −0.025 | 1.21×10¹⁹ | 22.0790 | −0.2188 | −0.0028 | 27.0310 | −1.4989 | 18.0006 |
| −0.005 | 2.38×10¹⁹ | 43.0849 | −0.4089 | −0.0071 | 52.5874 | −2.8471 | 34.2552 |
| +0.015 | 4.42×10¹⁹ | 78.4735 | −0.7028 | −0.0170 | 95.2659 | −4.9420 | 59.6578 |
| +0.035 | 7.61×10¹⁹ | 131.7460 | −1.1085 | −0.0347 | 158.5670 | −7.6676 | 93.0819 |

Between those rows, the 1.0×10¹⁷ electrons per cm³ of a net doping of 10¹⁷ have this σ/τ, in the same unit:

```
    0.1846    -0.0019     0.0000
   -0.0019     0.2267    -0.0129
    0.0000    -0.0129     0.1543
```

Dividing by ne²/mₑ = 0.2818, also in that unit, gives 1/m in 1/mₑ:

```
    0.655    -0.007     0.000
   -0.007     0.805    -0.046
    0.000    -0.046     0.548
```

Its principal masses are 1.2 along (−0.04, 0.98, −0.17), 1.5 along [1 0 0] and 1.9 along [0 0 1]. The conductivity mass of grains side by side is their harmonic mean, 1.49 mₑ. The Fermi level lies 0.151 eV from the edge, inside the gap, where one parabolic band of free electrons would hold 7.20×10¹⁶ per cm³. The density-of-states mass is therefore (1.00×10¹⁷/7.20×10¹⁶)^(2/3) = 1.24 mₑ.

With four different tenths of the k-points left out of the fit, though never the two at the edges, the conductivity mass is 1.494, 1.488, 1.490 and 1.504. Its largest change, 0.010 mₑ, is taken as the error from the sampling. BoltzTraP2's four fits and sums, for both carriers, took 28 s on 4 CPUs (AMD EPYC).

Hotter carriers reach further from the edge, where a band is no longer a parabola and other valleys begin:

| Carriers | T (K) | Lightest | Middle | Heaviest | Conductivity mass | Density-of-states mass |
| --- | --- | --- | --- | --- | --- | --- |
| holes | 300 | 8.00 | 10.4 | over 30 | 13.3 | 8.85 |
| holes | 600 | 10.0 | 17.7 | over 30 | 18.9 | 8.05 |
| holes | 900 | 12.8 | 23.1 | over 30 | 24.4 | 6.96 |
| electrons | 300 | 1.23 | 1.53 | 1.85 | 1.49 | 1.24 |
| electrons | 600 | 1.76 | 1.98 | 3.80 | 2.24 | 1.48 |
| electrons | 900 | 2.55 | 2.65 | 7.16 | 3.30 | 1.69 |

### The undoped crystal

A band holds carriers as N = 2(m kT/2πħ²)^(3/2) levels at its edge would, with m the density-of-states mass above. Heat then excites nᵢ = √(N_c N_v) exp(−E_g/2kT) of each kind. The gap is 2.865 eV, as these bands have it, and is kept at its value for atoms at rest.

| T (K) | N_c (per cm³) | N_v (per cm³) | E_g/2kT | nᵢ (per cm³) | Fermi level above the valence top (eV) |
| --- | --- | --- | --- | --- | --- |
| 300 | 3.48×10¹⁹ | 6.61×10²⁰ | 55.41 | 1.31×10⁻⁴ | 1.470 |
| 600 | 1.28×10²⁰ | 1.62×10²¹ | 27.70 | 4.23×10⁸ | 1.498 |
| 900 | 2.85×10²⁰ | 2.39×10²¹ | 18.47 | 7.88×10¹² | 1.515 |

### The Hall effect

With one kind of carrier alone, a Hall measurement gives n/r in place of the carriers' density n. With one time between collisions, the factor r is 1 for a single parabolic band, and departs from it where bands are warped or where light and heavy carriers conduct together. The sums were taken on a mesh of 135×75×45. For each carrier, S is the sum of v²(−∂f/∂E) along an axis, in 1/mₑ, and A is that of the slopes times the band's curvature in the plane of two axes, in 1/mₑ². For a field along axis 3, r₃ = A₁₂/(S₁S₂), and likewise for the others. None is given where the carriers would have to move along an axis with a mass over 3, since they would hop. A time that changes with energy would raise r. The fit and these sums took 19 s on 16 CPUs (AMD EPYC).

For electrons, axes 1, 2 and 3 lie along (0.04, −0.98, 0.17), [−1 0 0] and [0 0 1].

| T (K) | Per cm³ | S₁ | S₂ | S₃ | A₂₃ | A₁₃ | A₁₂ | r₁ | r₂ | r₃ |
| --- | --- | --- | --- | --- | --- | --- | --- | --- | --- | --- |
| 300 | 10¹⁷ | 0.8127 | 0.6549 | 0.5398 | 0.3730 | 0.4725 | 0.5377 | 1.05 | 1.08 | 1.01 |
| 300 | 10¹⁹ | 0.8028 | 0.6491 | 0.5245 | 0.3601 | 0.4554 | 0.5267 | 1.06 | 1.08 | 1.01 |
| 300 | 10²⁰ | 0.7236 | 0.6032 | 0.4009 | 0.2619 | 0.3263 | 0.4425 | 1.08 | 1.13 | 1.01 |
| 600 | 10¹⁷ | 0.5665 | 0.5063 | 0.2665 | 0.1721 | 0.2134 | 0.3212 | 1.28 | 1.42 | 1.12 |
| 600 | 10¹⁹ | 0.5613 | 0.5032 | 0.2608 | 0.1679 | 0.2080 | 0.3167 | 1.28 | 1.43 | 1.12 |
| 600 | 10²⁰ | 0.5177 | 0.4767 | 0.2151 | 0.1350 | 0.1657 | 0.2795 | 1.32 | 1.50 | 1.13 |
| 900 | 10¹⁷ | 0.3880 | 0.3772 | 0.1433 | 0.08740 | 0.1073 | 0.1915 | 1.62 | 1.96 | 1.31 |
| 900 | 10¹⁹ | 0.3854 | 0.3754 | 0.1412 | 0.08594 | 0.1054 | 0.1895 | 1.62 | 1.97 | 1.31 |
| 900 | 10²⁰ | 0.3626 | 0.3597 | 0.1240 | 0.07401 | 0.09040 | 0.1725 | 1.66 | 2.05 | 1.32 |

### Limits

A mass's error bar is its largest change when a tenth of the k-points is left out of the fit. That covers the sampling alone, and not the functional or the model. Any open shell's filling is the one in which the run settled, and wasn't compared with others. No Boltzmann mobility is given. Moments that heat has disordered would scatter the carriers and change their bands, which this calculation leaves out. Whether the crystal can be doped is a question for its defects.

## Thermoelectric transport in YMnCNO3 (S3)

The bands are VASP's, in r²SCAN, with a Hubbard U where the polymorph has one.

The values are those of state S3, which stands for the polymorph. The bands, and any rates of scattering, are those of the calculation of the carriers.

### From the bands alone

The Seebeck coefficient S is the mean entropy that a carrier takes with it, over its charge. It depends on how the time between collisions changes with energy, and not on its size, so with few carriers, all of one kind, the bands nearly settle it. Rigid bands are filled to each doping. Two simple models show how much it hangs on the scattering: one time for all carriers, and a rate in proportion to the density of states, as sound waves give. σ/τ is the conductivity for each second of that one time. A mean S is tr(σS)/tr σ, in which each direction counts by its conductivity, so off-diagonal terms can put it outside the three entries shown. The second model's rate can turn the sign of S, which is that model's doing and no prediction. Where heat excites about as many carriers as the doping gives, electrons and holes cancel in S, which then hangs on the gap and on the ratio of their times.

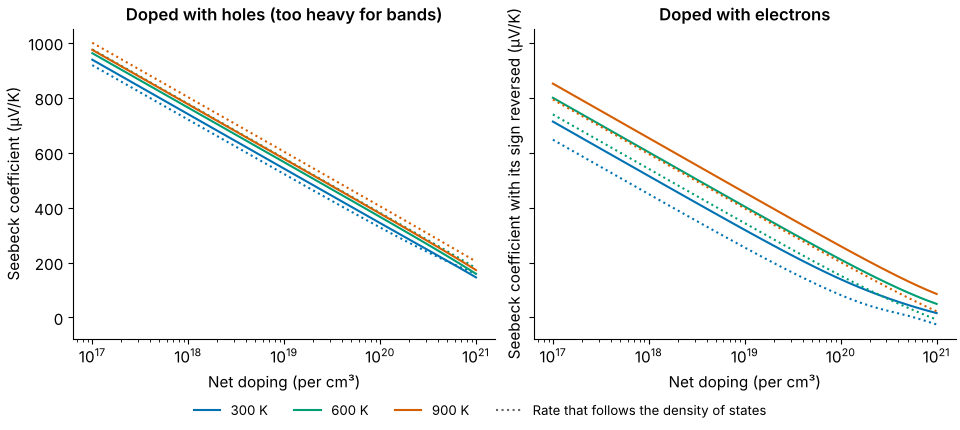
The Seebeck coefficient of YMnCNO3 (S3) from its bands alone, for grains side by side. Solid lines give every carrier the same time between collisions, and dotted ones a rate of scattering in proportion to the density of states. Where the carriers are too heavy for bands, the values are only formal.

With holes, which are too heavy for band transport, so that these are formal values, BoltzTraP2's sums give the following, with S in μV/K:

| T (K) | Net doping per cm³ | Fermi level into the band (eV) | S xx | S yy | S zz | Mean S | Mean S in the second model | σ/τ (S/(m s)) |
| --- | --- | --- | --- | --- | --- | --- | --- | --- |
| 300 | 10¹⁷ | −0.227 | +911 | +962 | +890 | +939 | +919 | 2.12×10¹⁴ |
| 300 | 3×10¹⁷ | −0.199 | +816 | +867 | +795 | +844 | +824 | 6.36×10¹⁴ |
| 300 | 10¹⁸ | −0.168 | +712 | +764 | +691 | +740 | +720 | 2.12×10¹⁵ |
| 300 | 3×10¹⁸ | −0.139 | +618 | +669 | +596 | +646 | +626 | 6.36×10¹⁵ |
| 300 | 10¹⁹ | −0.108 | +514 | +565 | +493 | +542 | +522 | 2.12×10¹⁶ |
| 300 | 3×10¹⁹ | −0.080 | +419 | +471 | +398 | +447 | +429 | 6.33×10¹⁶ |
| 300 | 10²⁰ | −0.048 | +316 | +367 | +294 | +344 | +328 | 2.09×10¹⁷ |
| 300 | 3×10²⁰ | −0.017 | +221 | +272 | +199 | +250 | +241 | 6.08×10¹⁷ |
| 300 | 10²¹ | +0.022 | +117 | +165 | +89 | +146 | +159 | 1.85×10¹⁸ |
| 600 | 10¹⁷ | −0.501 | +949 | +971 | +920 | +962 | +976 | 1.49×10¹⁴ |
| 600 | 3×10¹⁷ | −0.444 | +854 | +876 | +825 | +868 | +882 | 4.46×10¹⁴ |
| 600 | 10¹⁸ | −0.382 | +751 | +772 | +721 | +764 | +778 | 1.49×10¹⁵ |
| 600 | 3×10¹⁸ | −0.325 | +656 | +678 | +626 | +669 | +683 | 4.46×10¹⁵ |
| 600 | 10¹⁹ | −0.263 | +552 | +574 | +523 | +565 | +580 | 1.49×10¹⁶ |
| 600 | 3×10¹⁹ | −0.206 | +457 | +479 | +428 | +471 | +485 | 4.45×10¹⁶ |
| 600 | 10²⁰ | −0.143 | +353 | +374 | +323 | +366 | +381 | 1.47×10¹⁷ |
| 600 | 3×10²⁰ | −0.083 | +257 | +277 | +226 | +270 | +286 | 4.32×10¹⁷ |
| 600 | 10²¹ | −0.011 | +149 | +165 | +112 | +159 | +180 | 1.33×10¹⁸ |
| 900 | 10¹⁷ | −0.782 | +985 | +969 | +936 | +974 | +1000 | 1.15×10¹⁴ |
| 900 | 3×10¹⁷ | −0.697 | +890 | +875 | +841 | +880 | +906 | 3.46×10¹⁴ |
| 900 | 10¹⁸ | −0.603 | +787 | +771 | +737 | +776 | +802 | 1.15×10¹⁵ |
| 900 | 3×10¹⁸ | −0.518 | +692 | +676 | +643 | +681 | +707 | 3.46×10¹⁵ |
| 900 | 10¹⁹ | −0.425 | +588 | +572 | +539 | +578 | +604 | 1.15×10¹⁶ |
| 900 | 3×10¹⁹ | −0.339 | +493 | +477 | +444 | +483 | +509 | 3.45×10¹⁶ |
| 900 | 10²⁰ | −0.245 | +390 | +373 | +339 | +378 | +405 | 1.14×10¹⁷ |
| 900 | 3×10²⁰ | −0.156 | +295 | +276 | +242 | +282 | +310 | 3.35×10¹⁷ |
| 900 | 10²¹ | −0.051 | +193 | +162 | +131 | +173 | +204 | 1.03×10¹⁸ |

With four different tenths of the k-points left out of the fit, the mean S at 300 K and 10¹⁹ holes per cm³ is +541.8, +541.9, +542.0 and +541.9.

With electrons, BoltzTraP2's sums give the following, with S in μV/K:

| T (K) | Net doping per cm³ | Fermi level into the band (eV) | S xx | S yy | S zz | Mean S | Mean S in the second model | σ/τ (S/(m s)) |
| --- | --- | --- | --- | --- | --- | --- | --- | --- |
| 300 | 10¹⁷ | −0.151 | −727 | −721 | −686 | −713 | −647 | 1.89×10¹⁵ |
| 300 | 3×10¹⁷ | −0.123 | −632 | −626 | −591 | −619 | −553 | 5.65×10¹⁵ |
| 300 | 10¹⁸ | −0.092 | −529 | −523 | −488 | −515 | −449 | 1.88×10¹⁶ |
| 300 | 3×10¹⁸ | −0.063 | −435 | −429 | −393 | −421 | −355 | 5.63×10¹⁶ |
| 300 | 10¹⁹ | −0.030 | −333 | −327 | −290 | −319 | −255 | 1.86×10¹⁷ |
| 300 | 3×10¹⁹ | +0.003 | −244 | −237 | −198 | −229 | −167 | 5.40×10¹⁷ |
| 300 | 10²⁰ | +0.047 | −156 | −148 | −99 | −139 | −82 | 1.62×10¹⁸ |
| 300 | 3×10²⁰ | +0.104 | −90 | −78 | −11 | −72 | −26 | 3.78×10¹⁸ |
| 300 | 10²¹ | +0.204 | −36 | −3 | +60 | −16 | +25 | 6.70×10¹⁸ |
| 600 | 10¹⁷ | −0.370 | −821 | −805 | −749 | −800 | −739 | 1.26×10¹⁵ |
| 600 | 3×10¹⁷ | −0.313 | −727 | −710 | −655 | −705 | −645 | 3.77×10¹⁵ |
| 600 | 10¹⁸ | −0.251 | −623 | −606 | −551 | −602 | −541 | 1.26×10¹⁶ |
| 600 | 3×10¹⁸ | −0.194 | −528 | −512 | −456 | −507 | −447 | 3.76×10¹⁶ |
| 600 | 10¹⁹ | −0.131 | −425 | −408 | −353 | −404 | −343 | 1.24×10¹⁷ |
| 600 | 3×10¹⁹ | −0.072 | −332 | −315 | −258 | −310 | −251 | 3.66×10¹⁷ |
| 600 | 10²⁰ | −0.002 | −233 | −214 | −154 | −211 | −152 | 1.14×10¹⁸ |
| 600 | 3×10²⁰ | +0.073 | −148 | −127 | −60 | −127 | −70 | 2.84×10¹⁸ |
| 600 | 10²¹ | +0.185 | −66 | −42 | +21 | −50 | +8 | 5.74×10¹⁸ |
| 900 | 10¹⁷ | −0.617 | −868 | −854 | −799 | −852 | −794 | 8.53×10¹⁴ |
| 900 | 3×10¹⁷ | −0.532 | −774 | −760 | −704 | −757 | −699 | 2.56×10¹⁵ |
| 900 | 10¹⁸ | −0.438 | −670 | −656 | −600 | −653 | −595 | 8.53×10¹⁵ |
| 900 | 3×10¹⁸ | −0.353 | −575 | −561 | −505 | −559 | −501 | 2.55×10¹⁶ |
| 900 | 10¹⁹ | −0.259 | −472 | −458 | −402 | −455 | −397 | 8.47×10¹⁶ |
| 900 | 3×10¹⁹ | −0.173 | −378 | −364 | −307 | −361 | −303 | 2.51×10¹⁷ |
| 900 | 10²⁰ | −0.075 | −276 | −262 | −205 | −260 | −201 | 7.95×10¹⁷ |
| 900 | 3×10²⁰ | +0.023 | −185 | −172 | −114 | −171 | −112 | 2.09×10¹⁸ |
| 900 | 10²¹ | +0.154 | −91 | −88 | −40 | −86 | −22 | 4.78×10¹⁸ |

With four different tenths of the k-points left out of the fit, the mean S at 300 K and 10¹⁹ electrons per cm³ is −318.8, −318.0, −318.4 and −319.7.

### Limits

The error bar on a Seebeck coefficient from the bands alone is its largest change when a tenth of the k-points is left out of the fit. That covers the sampling alone, and not the functional or the model. U − J is 1.8 eV on Mn d, as fixed by matching HSE06's moment in this compound. The moments were started opposed, as in the lowest of the calculated orders, and the cell ended with 0.0 μB. That state is kept at every temperature. Any open shell's filling is the one in which the run settled, and wasn't compared with others. No power factor is given. Moments that heat has disordered would scatter the carriers and change their bands, which this calculation leaves out. The holes are so heavy that they may hop, and the Seebeck coefficient of a band then doesn't apply. The bands are taken as rigid, and as they are at 0 K. Whether the crystal can be doped so far, or survives these temperatures, isn't decided here.
